# Simulated properties of Fr3Pd5, polymorph S128

Fr3Pd5 is treated as an alloy, with no charges. A structure search gave the polymorphs and their orderings their names. “The learned potential” is the interatomic potential of that search. PET-MAD and PET-OMat are open learned potentials, and are named wherever they're used. These logs supplement a report on the compound, whose other calculations supply the inputs that aren't derived here.

S128, an ordered state, as partly relaxed in r²SCAN+rVV10 with no U, in fractional coordinates:
P1; a 4.533, b 9.381, c 13.166, α 89.9, β 89.9, γ 89.7
Fr 0.767 0.211 0.152
Fr 0.265 0.206 0.834
Fr 0.269 0.216 0.485
Fr 0.766 0.805 0.350
Fr 0.266 0.801 0.032
Fr 0.764 0.796 0.698
Pd 0.267 0.471 0.042
Pd 0.768 0.472 0.341
Pd 0.766 0.466 0.742
Pd 0.267 0.507 0.242
Pd 0.766 0.506 0.942
Pd 0.265 0.506 0.641
Pd 0.265 0.535 0.841
Pd 0.266 0.547 0.441
Pd 0.766 0.502 0.540
Pd 0.766 0.543 0.142
Fr has 13 to 16 neighbours at 3.09–4.96 Å (uncounted ones from 4.20); Pd has 9 to 12 neighbours at 2.63–4.21 Å.

A calculation below may use another cell or other axes, or relax the structure again.

## Charges and bonding of Fr3Pd5 in polymorph S128

It is one ordered structure, in space group P1.

Bader's analysis divides space at the surfaces across which the electron density has no gradient, so that each nucleus has a basin. The basins were found in the density of all electrons, rebuilt from the projector-augmented waves, with the weights of Yu and Trinkle in critic2. The smooth valence density was then added up in them, since a grid can't resolve the cusps at the nuclei.

The cell has 16 atoms, and these vectors in Å, which fix the axes x, y and z and all fractional coordinates: a₁ = (4.5334, -0.0055, 0.0061); a₂ = (-0.0404, 9.3805, -0.0050); a₃ = (-0.0014, -0.0208, 13.1665). The density is that of r²SCAN+rVV10 in VASP at 600 eV, on a 7×4×3 mesh of k-points, and is tabulated on a grid of 72×144×192 points.

```
       N       E                     dE             d eps       ncg     rms          rms(c)
DAV:   1    -0.581919417913E+03   -0.58192E+03   -0.41315E+00 15040   0.134E+01    0.248E+00
DAV:   2    -0.581949974331E+03   -0.30556E-01   -0.14817E+00 19704   0.128E+01    0.355E+00
DAV:   3    -0.581852435599E+03    0.97539E-01   -0.56117E-01 20456   0.717E+00    0.225E+00
DAV:   4    -0.581853045556E+03   -0.60996E-03   -0.87605E-02 18852   0.260E+00    0.186E+00
DAV:   5    -0.581850567295E+03    0.24783E-02   -0.52623E-02 18696   0.245E+00    0.790E-01
DAV:   6    -0.581844534179E+03    0.60331E-02   -0.41532E-02 18416   0.283E+00    0.280E-01
DAV:   7    -0.581844483984E+03    0.50195E-04   -0.10449E-02 19936   0.987E-01    0.168E-01
DAV:   8    -0.581844535797E+03   -0.51813E-04   -0.24073E-03 19816   0.500E-01    0.117E-01
DAV:   9    -0.581844547577E+03   -0.11780E-04   -0.62874E-04 19264   0.256E-01    0.571E-02
DAV:  10    -0.581844561995E+03   -0.14418E-04   -0.21219E-04 19056   0.165E-01    0.277E-02
DAV:  11    -0.581844566662E+03   -0.46674E-05   -0.49963E-05 14552   0.837E-02    0.175E-02
DAV:  12    -0.581844570673E+03   -0.40107E-05   -0.10250E-05  7688   0.296E-02
   1 F= -.58184457E+03 E0= -.58182052E+03  d E =-.481075E-01
```

This is critic2's table, with the atoms in order of atomic number. Volumes are in bohr³, each of 0.14818 Å³. The last column has the valence electrons in each basin, and the columns cp, ncp and mult, which label the sites, aren't used. Nor are Pop and Lap, the sums of the whole density and its Laplacian, which the cusps spoil.

```
* Integrated atomic properties
# Integrable properties 1 to 4
# Id   cp   ncp   Name  Z   mult     Volume            Pop             Lap          electrons
  1    1    1      Pd   46  --   1.47638283E+02  4.86183294E+01  1.01508873E+00  1.83668523E+01
  2    2    2      Pd   46  --   1.51163726E+02  4.47120710E+01  8.34915460E-01  1.83519116E+01
  3    3    3      Pd   46  --   1.59234934E+02  4.48498875E+01 -1.02887500E+00  1.83636982E+01
  4    4    4      Pd   46  --   1.61260295E+02  4.47922533E+01 -1.14904320E+00  1.83412166E+01
  5    5    5      Pd   46  --   1.62280914E+02  4.91493795E+01  6.32272882E-02  1.83430853E+01
  6    6    6      Pd   46  --   1.52174057E+02  5.79071445E+01  3.72368165E+00  1.83335150E+01
  7    7    7      Pd   46  --   1.50755038E+02  4.48118437E+01 -1.62288632E+00  1.83513692E+01
  8    8    8      Pd   46  --   1.59771488E+02  4.48372573E+01 -3.22263992E+00  1.83634717E+01
  9    9    9      Pd   46  --   1.51852627E+02  4.50944351E+01  1.34368196E+00  1.83318846E+01
  10   10   10     Pd   46  --   1.47650908E+02  4.62610259E+01 -5.20183164E-01  1.83672350E+01
  11   11   11     Fr   87  --   3.64332624E+02  8.50835577E+01  1.67720487E-01  8.41982559E+00
  12   12   12     Fr   87  --   3.69543904E+02  8.87894907E+01  6.92379827E-03  8.41734502E+00
  13   13   13     Fr   87  --   3.83243695E+02  8.52720890E+01  8.25221759E-01  8.40666203E+00
  14   14   14     Fr   87  --   3.68782250E+02  9.16575759E+01 -8.01215070E-01  8.41668018E+00
  15   15   15     Fr   87  --   3.64277399E+02  8.38359069E+01 -8.16006760E-02  8.42117558E+00
  16   16   16     Fr   87  --   3.84478202E+02  8.62336627E+01  4.45982211E-01  8.40407330E+00
------------------------------------------------------------------------------------------------
  Sum                            3.77844034E+03  9.91905910E+02 -3.91096600E-11  2.34000001E+02
```

critic2 took 6.7 s, reading the grids included, with 16 threads (AMD EPYC).

The basins hold 234.000 of the cell's 234 valence electrons, and fill 559.91 of its 559.91 Å³. An atom's charge is the valence count that the calculation gives it, less the electrons N in its basin. Its radius is that of a sphere of the basin's volume.

| Site | Atoms | Fractional position | Valence | N | Charge (e) | Volume (Å³) | Radius (Å) |
| --- | --- | --- | --- | --- | --- | --- | --- |
| Fr1 | 1 | 0.233 0.211 0.848 | 9 | 8.420 | +0.580 | 53.99 | 2.34 |
| Fr2 | 1 | 0.735 0.206 0.166 | 9 | 8.417 | +0.583 | 54.76 | 2.36 |
| Fr3 | 1 | 0.731 0.216 0.515 | 9 | 8.407 | +0.593 | 56.79 | 2.38 |
| Fr4 | 1 | 0.234 0.805 0.650 | 9 | 8.417 | +0.583 | 54.65 | 2.35 |
| Fr5 | 1 | 0.734 0.801 0.968 | 9 | 8.421 | +0.579 | 53.98 | 2.34 |
| Fr6 | 1 | 0.236 0.796 0.302 | 9 | 8.404 | +0.596 | 56.97 | 2.39 |
| Pd1 | 1 | 0.733 0.471 0.958 | 18 | 18.367 | -0.367 | 21.88 | 1.74 |
| Pd2 | 1 | 0.232 0.472 0.659 | 18 | 18.352 | -0.352 | 22.40 | 1.75 |
| Pd3 | 1 | 0.234 0.466 0.258 | 18 | 18.364 | -0.364 | 23.60 | 1.78 |
| Pd4 | 1 | 0.733 0.507 0.758 | 18 | 18.341 | -0.341 | 23.90 | 1.79 |
| Pd5 | 1 | 0.234 0.506 0.058 | 18 | 18.343 | -0.343 | 24.05 | 1.79 |
| Pd6 | 1 | 0.735 0.506 0.359 | 18 | 18.334 | -0.334 | 22.55 | 1.75 |
| Pd7 | 1 | 0.735 0.535 0.159 | 18 | 18.351 | -0.351 | 22.34 | 1.75 |
| Pd8 | 1 | 0.734 0.547 0.559 | 18 | 18.363 | -0.363 | 23.68 | 1.78 |
| Pd9 | 1 | 0.234 0.502 0.460 | 18 | 18.332 | -0.332 | 22.50 | 1.75 |
| Pd10 | 1 | 0.234 0.543 0.858 | 18 | 18.367 | -0.367 | 21.88 | 1.74 |

For an error bar the charges were found again in r²SCAN with lighter settings: 500 eV, a 5×3×2 mesh, a grid of 54×120×160 points and no rVV10.

```
* Integrated atomic properties
# Integrable properties 1 to 4
# Id   cp   ncp   Name  Z   mult     Volume            Pop             Lap          electrons
  1    1    1      Pd   46  --   1.47583211E+02  4.39937074E+01  1.42051253E+00  1.83717905E+01
  2    2    2      Pd   46  --   1.51220271E+02  4.36198099E+01  5.49591797E-01  1.83556109E+01
  3    3    3      Pd   46  --   1.58765890E+02  4.45564216E+01  2.21546208E-01  1.83682072E+01
  4    4    4      Pd   46  --   1.60398799E+02  4.41740524E+01 -3.29595458E-01  1.83325220E+01
  5    5    5      Pd   46  --   1.61465550E+02  4.41399725E+01  1.24599747E-01  1.83353877E+01
  6    6    6      Pd   46  --   1.51665631E+02  4.41827349E+01  2.10222885E-01  1.83305328E+01
  7    7    7      Pd   46  --   1.50792890E+02  4.41160871E+01 -6.07507159E-01  1.83549073E+01
  8    8    8      Pd   46  --   1.59287060E+02  4.38535325E+01 -4.74852380E-02  1.83676982E+01
  9    9    9      Pd   46  --   1.51296334E+02  4.39656155E+01  2.54891880E-01  1.83281240E+01
  10   10   10     Pd   46  --   1.47561537E+02  4.43038003E+01 -4.04729117E-01  1.83716626E+01
  11   11   11     Fr   87  --   3.64895590E+02  7.94345489E+01 -4.77418299E-01  8.41966598E+00
  12   12   12     Fr   87  --   3.70118661E+02  7.95321836E+01 -8.93963728E-02  8.41586946E+00
  13   13   13     Fr   87  --   3.83992344E+02  7.92067238E+01  1.20918485E-01  8.40727010E+00
  14   14   14     Fr   87  --   3.69363426E+02  8.02707777E+01  3.10561110E-01  8.41548488E+00
  15   15   15     Fr   87  --   3.64833437E+02  8.17914421E+01 -7.08474921E-01  8.42093546E+00
  16   16   16     Fr   87  --   3.85199715E+02  7.93982399E+01 -5.48238081E-01  8.40431912E+00
------------------------------------------------------------------------------------------------
  Sum                            3.77844034E+03  9.20539650E+02 -2.02903250E-11  2.33999988E+02
```

critic2 took 3.2 s, reading the grids included, with 16 threads (AMD EPYC).

The error bar is the size of the change in each element's mean. It covers the settings, but neither the functional nor the choice of how to divide space.

| Element | First run (e) | Lighter settings (e) | ± |
| --- | --- | --- | --- |
| Fr | +0.586 | +0.586 | 0.000 |
| Pd | -0.351 | -0.352 | 0.000 |

Hirshfeld's rule divides space otherwise. It shares the density at each point among the atoms in proportion to their free, neutral densities, and usually gives smaller charges. Here it was applied to the smooth valence density of the first run.

```
* Integrated atomic properties
# Integrable properties 1 to 4
# Id   cp   ncp   Name  Z   mult     Volume            Pop             Lap          electrons
  1    1    1      Pd   46  --   1.27863408E+02  4.83246287E+01 -7.45510023E-01  1.80717445E+01
  2    2    2      Pd   46  --   1.29661793E+02  4.44296475E+01 -7.09720174E-01  1.80682522E+01
  3    3    3      Pd   46  --   1.31490842E+02  4.45602596E+01 -6.94030513E-01  1.80728160E+01
  4    4    4      Pd   46  --   1.33422180E+02  4.45169583E+01 -6.32517064E-01  1.80662262E+01
  5    5    5      Pd   46  --   1.34009320E+02  4.88728511E+01 -6.44468113E-01  1.80668643E+01
  6    6    6      Pd   46  --   1.30955011E+02  5.76431375E+01 -6.77526578E-01  1.80691267E+01
  7    7    7      Pd   46  --   1.29414429E+02  4.45304225E+01 -7.02660639E-01  1.80685625E+01
  8    8    8      Pd   46  --   1.31713477E+02  4.45471733E+01 -6.98283569E-01  1.80721795E+01
  9    9    9      Pd   46  --   1.30783861E+02  4.48313387E+01 -6.39349019E-01  1.80684210E+01
  10   10   10     Pd   46  --   1.27878786E+02  4.59668843E+01 -7.39432025E-01  1.80717669E+01
  11   11   11     Fr   87  --   4.01711439E+02  8.55496550E+01  1.14422629E+00  8.88725646E+00
  12   12   12     Fr   87  --   4.11223449E+02  8.92561688E+01  1.14317283E+00  8.88545839E+00
  13   13   13     Fr   87  --   4.22224800E+02  8.57447106E+01  1.15830101E+00  8.88053686E+00
  14   14   14     Fr   87  --   4.10634774E+02  9.21250619E+01  1.13838411E+00  8.88544367E+00
  15   15   15     Fr   87  --   4.01465549E+02  8.43027007E+01  1.15031049E+00  8.88939851E+00
  16   16   16     Fr   87  --   4.23987227E+02  8.67043114E+01  1.14910298E+00  8.87594740E+00
------------------------------------------------------------------------------------------------
  Sum                            3.77844034E+03  9.91905910E+02 -1.25161614E-09  2.34000001E+02
```

critic2 took 20.5 s, reading the grids included, with 16 threads (AMD EPYC).

| Element | Valence | Mean N | Hirshfeld charge (e) | Bader charge (e) |
| --- | --- | --- | --- | --- |
| Fr | 9 | 8.884 | +0.116 | +0.586 |
| Pd | 18 | 18.070 | -0.070 | -0.351 |

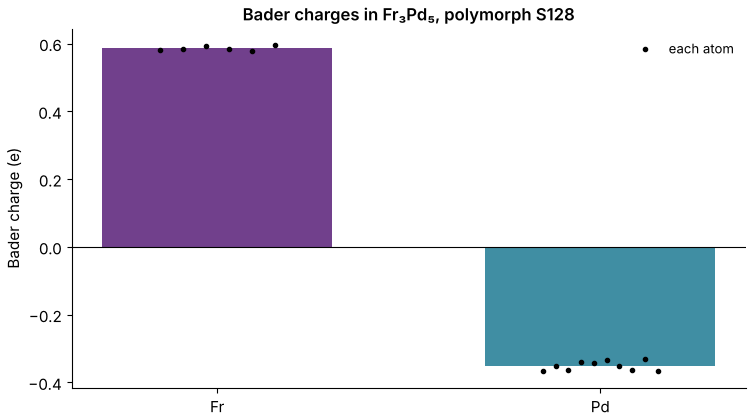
The Bader charge of each atom (dots) and each element's mean (bars).

Neighbours are pairs with no third atom in the sphere that they span, and within 1.2 times either atom's nearest distance, with each distance scaled by the two covalent radii. A contact with under a fifth of the density of the densest one between the same elements is left out, as is one whose line dips twice. Along each pair's straight line the density of all electrons was interpolated, and its least value found. That lies close to the bond critical point of an unbent bond. It is low where closed shells touch, and higher where electrons are shared. Its place divides the distance into two radii.

| Pair | Distance (Å) | In the cell | Least density (e/Å³) | First radius (Å) | Second radius (Å) |
| --- | --- | --- | --- | --- | --- |
| Pd6–Pd9 | 2.629 | 1 | 0.375 | 1.31 | 1.31 |
| Pd6–Pd9 | 2.630 | 1 | 0.374 | 1.31 | 1.31 |
| Pd2–Pd9 | 2.634 | 1 | 0.370 | 1.32 | 1.32 |
| Pd2–Pd4 | 2.637 | 1 | 0.367 | 1.32 | 1.32 |
| Pd5–Pd7 | 2.637 | 1 | 0.367 | 1.32 | 1.32 |
| Pd5–Pd7 | 2.640 | 1 | 0.365 | 1.32 | 1.32 |
| Pd10–Pd4 | 2.640 | 1 | 0.364 | 1.32 | 1.32 |
| Pd2–Pd4 | 2.641 | 1 | 0.365 | 1.32 | 1.32 |
| Pd1–Pd5 | 2.642 | 1 | 0.363 | 1.32 | 1.32 |
| Pd4–Pd8 | 2.644 | 1 | 0.360 | 1.32 | 1.32 |
| Pd6–Pd7 | 2.646 | 1 | 0.363 | 1.32 | 1.32 |
| Pd10–Pd4 | 2.647 | 1 | 0.360 | 1.32 | 1.32 |
| Pd1–Pd5 | 2.648 | 1 | 0.359 | 1.32 | 1.32 |
| Pd3–Pd6 | 2.649 | 1 | 0.359 | 1.32 | 1.32 |
| Pd1–Pd4 | 2.651 | 1 | 0.358 | 1.33 | 1.33 |
| Pd8–Pd9 | 2.653 | 2 | 0.357 | 1.33 | 1.33 |
| Pd3–Pd6 | 2.654 | 1 | 0.356 | 1.33 | 1.33 |
| Pd3–Pd5 | 2.658 | 1 | 0.352 | 1.33 | 1.33 |
| Pd10–Pd5 | 2.658 | 1 | 0.355 | 1.33 | 1.33 |
| Pd6–Pd8 | 2.671 | 1 | 0.345 | 1.34 | 1.34 |
| Pd3–Pd9 | 2.675 | 1 | 0.343 | 1.34 | 1.34 |
| Fr2–Pd7 | 3.092 | 1 | 0.195 | 1.61 | 1.48 |
| Fr5–Pd1 | 3.099 | 1 | 0.192 | 1.61 | 1.49 |
| Fr1–Pd10 | 3.121 | 1 | 0.184 | 1.62 | 1.50 |
| Fr4–Pd2 | 3.135 | 1 | 0.180 | 1.63 | 1.50 |
| Fr6–Pd3 | 3.144 | 1 | 0.177 | 1.63 | 1.51 |
| Fr3–Pd8 | 3.166 | 1 | 0.171 | 1.65 | 1.52 |
| Fr3–Pd6 | 3.418 | 1 | 0.115 | 1.74 | 1.67 |
| Fr6–Pd9 | 3.457 | 1 | 0.109 | 1.76 | 1.69 |
| Fr1–Pd2 | 3.500 | 1 | 0.102 | 1.79 | 1.71 |
| Fr4–Pd8 | 3.513 | 1 | 0.100 | 1.79 | 1.72 |
| Fr4–Pd8 | 3.530 | 1 | 0.098 | 1.80 | 1.73 |
| Fr2–Pd3 | 3.532 | 1 | 0.098 | 1.80 | 1.73 |
| Fr5–Pd7 | 3.546 | 1 | 0.096 | 1.81 | 1.74 |
| Fr2–Pd3 | 3.550 | 1 | 0.096 | 1.81 | 1.74 |
| Fr3–Pd9 | 3.588 | 1 | 0.092 | 1.83 | 1.76 |
| Fr3–Pd9 | 3.590 | 1 | 0.092 | 1.83 | 1.76 |
| Fr5–Pd10 | 3.605 | 1 | 0.090 | 1.84 | 1.77 |
| Fr6–Pd6 | 3.611 | 1 | 0.090 | 1.84 | 1.77 |
| Fr5–Pd10 | 3.619 | 1 | 0.088 | 1.85 | 1.77 |
| Fr6–Pd6 | 3.621 | 1 | 0.088 | 1.85 | 1.77 |
| Fr1–Pd1 | 3.622 | 1 | 0.087 | 1.85 | 1.77 |
| Fr1–Pd1 | 3.634 | 1 | 0.086 | 1.85 | 1.78 |
| Fr4–Pd10 | 3.692 | 1 | 0.080 | 1.85 | 1.85 |
| Fr2–Pd1 | 3.708 | 1 | 0.079 | 1.85 | 1.85 |
| Fr5–Pd5 | 3.761 | 1 | 0.078 | 1.88 | 1.88 |
| Fr1–Pd4 | 3.768 | 1 | 0.078 | 1.88 | 1.88 |
| Fr2–Pd6 | 3.784 | 1 | 0.077 | 1.89 | 1.89 |
| Fr5–Pd5 | 3.784 | 1 | 0.077 | 1.89 | 1.89 |
| Fr4–Pd9 | 3.785 | 1 | 0.077 | 1.89 | 1.89 |
| Fr1–Pd4 | 3.789 | 1 | 0.076 | 1.89 | 1.89 |
| Fr4–Pd4 | 3.873 | 1 | 0.071 | 1.94 | 1.94 |
| Fr2–Pd5 | 3.876 | 1 | 0.071 | 1.94 | 1.94 |
| Fr4–Pd4 | 3.886 | 1 | 0.070 | 1.90 | 1.98 |
| Fr2–Pd5 | 3.897 | 1 | 0.070 | 1.91 | 1.99 |
| Fr5–Pd4 | 3.898 | 1 | 0.070 | 1.91 | 1.99 |
| Fr1–Pd5 | 3.911 | 1 | 0.068 | 1.92 | 1.99 |
| Fr1–Fr1 | 4.533 | 1 | 0.022 | 2.27 | 2.27 |
| Fr2–Fr2 | 4.533 | 1 | 0.023 | 2.27 | 2.27 |
| Fr3–Fr3 | 4.533 | 1 | 0.022 | 2.27 | 2.27 |
| Fr4–Fr4 | 4.533 | 1 | 0.023 | 2.27 | 2.27 |
| Fr5–Fr5 | 4.533 | 1 | 0.022 | 2.27 | 2.27 |
| Fr6–Fr6 | 4.533 | 1 | 0.021 | 2.27 | 2.27 |
| Fr4–Fr6 | 4.582 | 1 | 0.019 | 2.29 | 2.29 |
| Fr2–Fr3 | 4.584 | 1 | 0.020 | 2.29 | 2.29 |

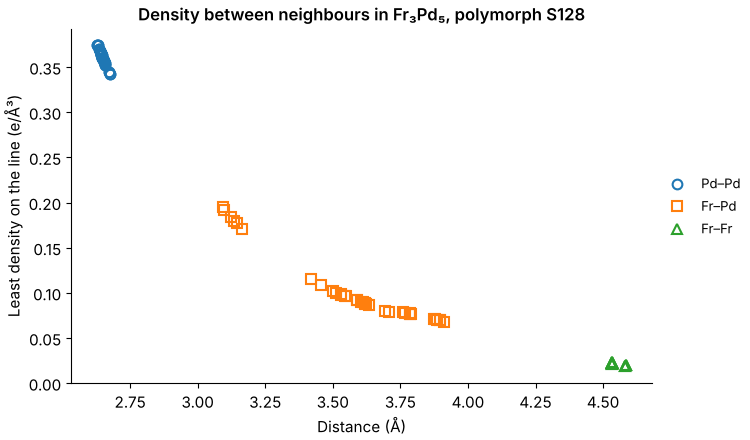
The least electron density on the straight line between each pair of neighbours, against their distance.

This is the density in e/Å³ along the densest contact of each pair of elements, against the share of the way from the first atom to the second.

| Share | Pd–Pd, 2.63 Å | Fr–Pd, 3.09 Å | Fr–Fr, 4.53 Å |
| --- | --- | --- | --- |
| 0.15 | 15.4 | 19.1 | 3.85 |
| 0.20 | 8.92 | 5.9 | 1.27 |
| 0.25 | 4.23 | 2.27 | 0.562 |
| 0.30 | 1.94 | 1.16 | 0.246 |
| 0.35 | 0.97 | 0.66 | 0.107 |
| 0.40 | 0.57 | 0.39 | 0.0498 |
| 0.45 | 0.415 | 0.252 | 0.0284 |
| 0.50 | 0.375 | 0.198 | 0.0231 |
| 0.55 | 0.415 | 0.209 | 0.0284 |
| 0.60 | 0.571 | 0.288 | 0.0498 |
| 0.65 | 0.971 | 0.485 | 0.107 |
| 0.70 | 1.94 | 0.974 | 0.246 |
| 0.75 | 4.23 | 2.24 | 0.562 |
| 0.80 | 8.92 | 5.51 | 1.27 |
| 0.85 | 15.3 | 12 | 3.84 |

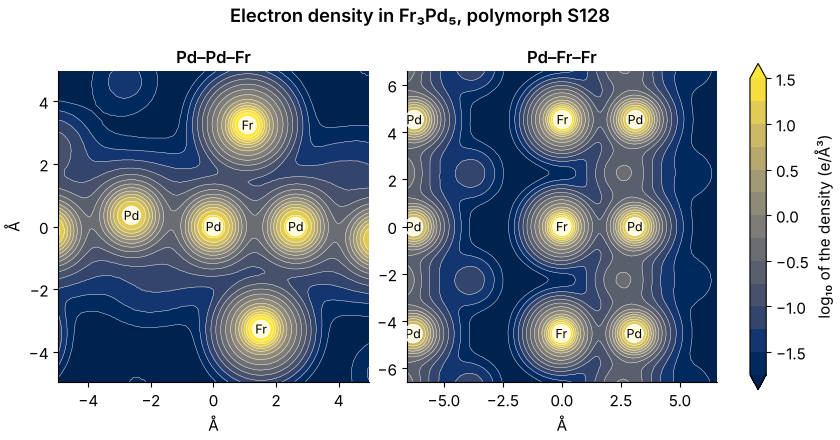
The density of all electrons in planes through Pd–Pd–Fr and Pd–Fr–Fr, with contours a quarter of a decade apart. Atoms within 0.35 Å of a plane are labelled.

The electron localisation function, ELF, is near 1 where electrons pair, 0.5 in a uniform gas, and near 0 between closed shells. It was found from the smooth valence orbitals on a grid of 28×56×80 points, so it is only qualitative near a nucleus, and means nothing inside the cores. These are its values along the same lines.

| Share | Pd–Pd | Fr–Pd | Fr–Fr |
| --- | --- | --- | --- |
| 0.25 | 0.59 | 0.89 | 0.85 |
| 0.30 | 0.46 | 0.88 | 0.74 |
| 0.35 | 0.31 | 0.80 | 0.46 |
| 0.40 | 0.24 | 0.59 | 0.14 |
| 0.45 | 0.22 | 0.29 | 0.04 |
| 0.50 | 0.22 | 0.14 | 0.02 |
| 0.55 | 0.22 | 0.14 | 0.04 |
| 0.60 | 0.24 | 0.21 | 0.14 |
| 0.65 | 0.32 | 0.28 | 0.46 |
| 0.70 | 0.46 | 0.38 | 0.74 |
| 0.75 | 0.59 | 0.52 | 0.85 |

| Pair | Mean ELF where the density is least |
| --- | --- |
| Pd–Pd | 0.22 |
| Fr–Pd | 0.08 |
| Fr–Fr | 0.02 |

Its maxima above 0.6 that lie over 0.45 Å from every nucleus mark bonding pairs, lone pairs, or the closed outer shell of an anion or a cation. One this close to a heavy atom can lie inside its core. In a void with almost no density the function is unreliable. This is the highest beside each site.

| Nearest site | ELF | Fractional position | Distance (Å) | Next nearest | Its distance (Å) |
| --- | --- | --- | --- | --- | --- |
| Fr4 | 0.90 | 0.214 0.786 0.588 | 0.84 | Pd2 | 3.10 |
| Fr1 | 0.90 | 0.250 0.232 0.912 | 0.87 | Pd10 | 3.01 |
| Fr2 | 0.90 | 0.571 0.232 0.138 | 0.87 | Pd7 | 2.95 |
| Fr6 | 0.90 | 0.286 0.786 0.238 | 0.88 | Pd3 | 3.02 |
| Fr5 | 0.90 | 0.571 0.786 0.000 | 0.86 | Pd1 | 3.10 |
| Fr3 | 0.90 | 0.714 0.250 0.575 | 0.86 | Pd8 | 2.80 |
| Pd4 | 0.68 | 0.821 0.482 0.775 | 0.51 | Pd10 | 2.24 |
| Pd5 | 0.68 | 0.321 0.482 0.075 | 0.51 | Pd7 | 2.23 |
| Pd10 | 0.67 | 0.321 0.571 0.875 | 0.53 | Pd1 | 2.37 |
| Pd6 | 0.67 | 0.643 0.536 0.350 | 0.51 | Pd3 | 2.30 |
| Pd1 | 0.67 | 0.821 0.446 0.938 | 0.53 | Pd10 | 2.32 |
| Pd7 | 0.67 | 0.643 0.554 0.175 | 0.50 | Pd3 | 2.30 |
| Pd3 | 0.67 | 0.250 0.429 0.288 | 0.53 | Pd9 | 2.37 |
| Pd9 | 0.67 | 0.321 0.464 0.462 | 0.53 | Pd6 | 2.35 |
| Pd2 | 0.67 | 0.143 0.446 0.638 | 0.54 | Pd8 | 2.33 |
| Pd8 | 0.67 | 0.643 0.571 0.575 | 0.52 | Pd2 | 2.35 |

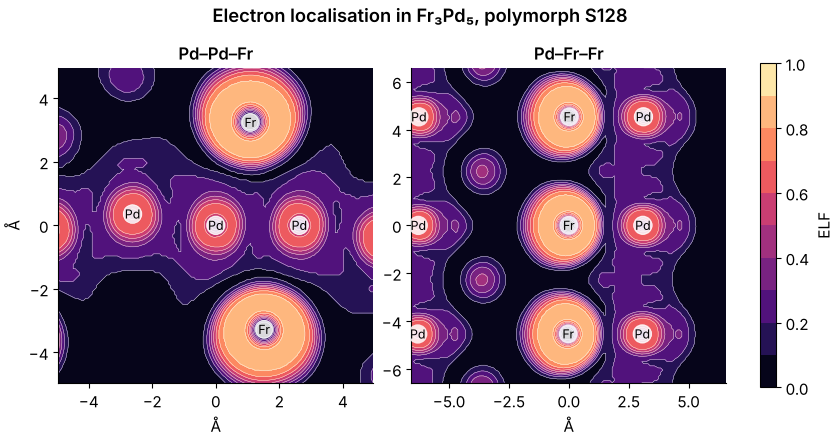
The electron localisation function of the valence electrons in planes through Pd–Pd–Fr and Pd–Fr–Fr. Atoms within 0.35 Å of a plane are labelled, and values inside their cores mean nothing. Any specks or ragged edges where the density is low are numerical noise.

VASP averages an electron's electrostatic energy in the smooth density over a small sphere round each nucleus. Between atoms of one element, a lower energy tends to bind the core electrons more tightly. It isn't a core level, which also feels exchange and correlation, and the true shape of the atom's own shells inside its sphere. So calculated core levels can split by more or less. These are VASP's values in eV, with the atoms in order of atomic number.

```
 average (electrostatic) potential at core
       1 -98.4977       2 -98.5066       3 -98.4794       4 -98.4868       5 -98.4784
       6 -98.5195       7 -98.5231       8 -98.4671       9 -98.5217      10 -98.4960
      11 -57.1106      12 -57.1057      13 -57.0367      14 -57.1033      15 -57.1002
      16 -57.0626
```

| Site | Energy at the core (eV) | Below the element's mean (eV) | Madelung potential of the Bader charges (V) |
| --- | --- | --- | --- |
| Fr1 | -57.111 | +0.02 | -2.93 |
| Fr2 | -57.106 | +0.02 | -2.98 |
| Fr3 | -57.037 | -0.05 | -3.23 |
| Fr4 | -57.103 | +0.02 | -2.99 |
| Fr5 | -57.100 | +0.01 | -2.93 |
| Fr6 | -57.063 | -0.02 | -3.21 |
| Pd1 | -98.498 | 0.00 | -1.87 |
| Pd2 | -98.507 | +0.01 | -2.02 |
| Pd3 | -98.479 | -0.02 | -1.93 |
| Pd4 | -98.487 | -0.01 | -2.42 |
| Pd5 | -98.478 | -0.02 | -2.39 |
| Pd6 | -98.519 | +0.02 | -2.37 |
| Pd7 | -98.523 | +0.03 | -2.04 |
| Pd8 | -98.467 | -0.03 | -1.92 |
| Pd9 | -98.522 | +0.02 | -2.38 |
| Pd10 | -98.496 | 0.00 | -1.86 |

The Madelung potentials are Ewald sums over point charges at the other nuclei. A higher one binds electrons more tightly, but it leaves out the atom's own charge and the shapes of its neighbours, so it need not follow small shifts. Their energy, E = ½ Σ qV, is -0.10 eV per atom with the Bader charges.

## Thermal expansion and heat capacity of polymorph S128

The potential here is PET-MAD (pet-mad-s v1.6.0), an open one that learned r²SCAN and covers these elements. It has no spin–orbit coupling, and no bar covers that. Fr is given a mass of 223.02, and the heat and damage of radioactive decay are left out.

A harmonic crystal doesn't expand. A real one does because its frequencies change with strain, so that straining it can lower the phonons' free energy at the cost of some elastic energy. Two routes are taken. The first expands to first order about the static structure, which gives every direction. The second finds the least of the free energy over several volumes, which also gives the bulk modulus against temperature, but it keeps the static shape of the cell at each volume. Neither includes the change of frequency that the phonons' own amplitudes bring.

### Polymorph S128

The structure (P1, 16 atoms) was taken from DFT and relaxed again in PET-MAD, since phonons need a structure at rest in the forces that are used. Its volume went from 34.994 to 37.212 Å³ per atom, a change of 6.3%, and the furthest that an atom moved within the cell was 0.419 Å. The conventional cell is then a = 4.549, b = 10.044 and c = 13.108 Å, with α = 96.2°, β = 90.0° and γ = 89.8°.

The force constants come from moving each of the 16 atoms of the primitive cell by ±0.02 Å along three axes, in a supercell of 128 atoms whose shortest repeat is 18.1 Å. On a mesh of 18×8×6 wave vectors, which avoids Γ, the frequencies reach 6.89 THz and average 2.96 THz. The lowest is 0.16 THz, so none is imaginary.

The mesh's modes are spread as follows, per atom of the crystal. Each mode is divided among the elements by their shares of its kinetic energy.

| Frequency (THz) | All | Pd | Fr |
| --- | --- | --- | --- |
| 0.00 to 0.23 | 0.0013 | 0.0006 | 0.0007 |
| 0.23 to 0.46 | 0.0091 | 0.0038 | 0.0053 |
| 0.46 to 0.69 | 0.0376 | 0.0133 | 0.0243 |
| 0.69 to 0.92 | 0.1225 | 0.0281 | 0.0944 |
| 0.92 to 1.15 | 0.2548 | 0.0596 | 0.1951 |
| 1.15 to 1.38 | 0.2870 | 0.0599 | 0.2271 |
| 1.38 to 1.61 | 0.1937 | 0.0548 | 0.1389 |
| 1.61 to 1.84 | 0.1953 | 0.0604 | 0.1349 |
| 1.84 to 2.07 | 0.1755 | 0.0720 | 0.1035 |
| 2.07 to 2.30 | 0.1390 | 0.0657 | 0.0733 |
| 2.30 to 2.52 | 0.0919 | 0.0624 | 0.0295 |
| 2.52 to 2.75 | 0.0910 | 0.0802 | 0.0108 |
| 2.75 to 2.98 | 0.2668 | 0.2051 | 0.0617 |
| 2.98 to 3.21 | 0.0619 | 0.0452 | 0.0167 |
| 3.21 to 3.44 | 0.0780 | 0.0749 | 0.0031 |
| 3.44 to 3.67 | 0.0469 | 0.0453 | 0.0016 |
| 3.67 to 3.90 | 0.0802 | 0.0790 | 0.0011 |
| 3.90 to 4.13 | 0.1131 | 0.1122 | 0.0009 |
| 4.13 to 4.36 | 0.0773 | 0.0768 | 0.0005 |
| 4.36 to 4.59 | 0.0645 | 0.0642 | 0.0003 |
| 4.59 to 4.82 | 0.0709 | 0.0706 | 0.0003 |
| 4.82 to 5.05 | 0.0532 | 0.0531 | 0.0002 |
| 5.05 to 5.28 | 0.0556 | 0.0554 | 0.0002 |
| 5.28 to 5.51 | 0.0093 | 0.0092 | 0.0000 |
| 5.51 to 5.74 | 0.0162 | 0.0161 | 0.0001 |
| 5.74 to 5.97 | 0.0255 | 0.0254 | 0.0001 |
| 5.97 to 6.20 | 0.0671 | 0.0670 | 0.0001 |
| 6.20 to 6.43 | 0.1343 | 0.1342 | 0.0001 |
| 6.43 to 6.66 | 0.0903 | 0.0902 | 0.0000 |
| 6.66 to 6.89 | 0.0903 | 0.0902 | 0.0001 |

#### Heat capacity and entropy

With x = hν/kT, a mode adds k·x²eˣ/(eˣ − 1)² to the heat capacity, k[x/(eˣ − 1) − ln(1 − e⁻ˣ)] to the entropy, and hν/2 + kT ln(1 − e⁻ˣ) to the free energy. These are averaged over the mesh, and given per atom. The mean square frequency is 12.04 THz², which corresponds to a Debye temperature of (h/k)·√(5⟨ν²⟩/3) = 215 K.

| T (K) | Free energy (meV) | Energy (meV) | Entropy (k) | Cv (k) | Cv (J/(g K)) |
| --- | --- | --- | --- | --- | --- |
| 0 | 18.35 | 18.35 | 0.0000 | 0.0000 | 0.0000 |
| 30 | 17.80 | 19.48 | 0.6517 | 1.0979 | 0.0608 |
| 40 | 17.08 | 20.59 | 1.0180 | 1.4511 | 0.0804 |
| 50 | 16.05 | 21.96 | 1.3729 | 1.7297 | 0.0958 |
| 75 | 12.21 | 26.25 | 2.1724 | 2.2009 | 0.1219 |
| 100 | 6.78 | 31.30 | 2.8459 | 2.4701 | 0.1368 |
| 125 | 0.02 | 36.81 | 3.4157 | 2.6297 | 0.1456 |
| 150 | −7.88 | 42.59 | 3.9046 | 2.7292 | 0.1511 |
| 200 | −26.50 | 54.62 | 4.7068 | 2.8392 | 0.1572 |
| 250 | −48.21 | 66.98 | 5.3469 | 2.8943 | 0.1603 |
| 300 | −72.42 | 79.53 | 5.8776 | 2.9255 | 0.1620 |
| 350 | −98.75 | 92.17 | 6.3301 | 2.9448 | 0.1631 |
| 400 | −126.89 | 104.89 | 6.7242 | 2.9575 | 0.1638 |
| 450 | −156.63 | 117.66 | 7.0731 | 2.9663 | 0.1643 |
| 500 | −187.79 | 130.45 | 7.3860 | 2.9726 | 0.1646 |
| 600 | −253.84 | 156.10 | 7.9288 | 2.9809 | 0.1651 |
| 700 | −324.20 | 181.82 | 8.3887 | 2.9859 | 0.1654 |
| 800 | −398.25 | 207.56 | 8.7876 | 2.9892 | 0.1655 |
| 900 | −475.52 | 233.33 | 9.1398 | 2.9915 | 0.1657 |
| 1000 | −555.66 | 259.12 | 9.4551 | 2.9931 | 0.1657 |

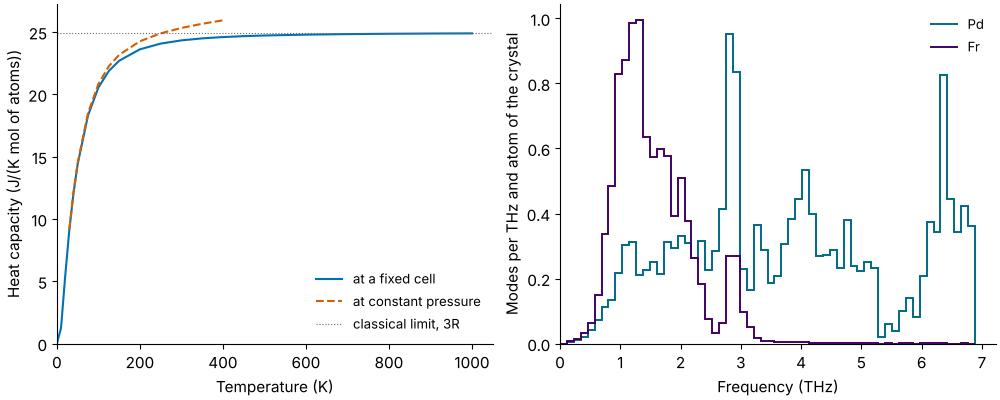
The lattice's heat capacity in S128 (left), and the density of the phonons from which it comes, divided among the elements by their shares of each mode's kinetic energy (right). The curve at constant pressure ends before the strain from warming passes 1.7% in the mean or 3% in one direction.

#### Stiffness

The cell was strained by ±0.6% in each of the six Voigt directions, with shears as engineering strains, and its atoms were relaxed each time. x, y and z are the Cartesian axes in which the conventional cell's unit vectors are a = (−1.000, 0.000, −0.001), b = (−0.003, 0.999, 0.051), c = (0.001, −0.057, −0.998). Stresses are in GPa, and positive in tension.

| Strain | xx | yy | zz | yz | xz | xy | Energy (meV/atom) | Largest shift (Å) |
| --- | --- | --- | --- | --- | --- | --- | --- | --- |
| +xx | 0.480 | 0.024 | 0.157 | 0.001 | 0.001 | 0.000 | 0.336 | 0.013 |
| −xx | −0.495 | −0.027 | −0.166 | −0.001 | −0.001 | 0.000 | 0.343 | 0.014 |
| +yy | 0.023 | 0.224 | 0.010 | 0.005 | 0.000 | 0.003 | 0.159 | 0.012 |
| −yy | −0.028 | −0.229 | −0.009 | 0.009 | 0.000 | −0.001 | 0.161 | 0.011 |
| +zz | 0.158 | 0.008 | 0.530 | 0.032 | 0.000 | 0.001 | 0.372 | 0.013 |
| −zz | −0.165 | −0.012 | −0.552 | −0.033 | −0.001 | −0.001 | 0.382 | 0.013 |
| +yz | 0.001 | 0.001 | 0.033 | 0.048 | 0.000 | −0.001 | 0.033 | 0.010 |
| −yz | −0.001 | 0.004 | −0.032 | −0.043 | 0.000 | 0.001 | 0.031 | 0.011 |
| +xz | −0.002 | 0.000 | 0.001 | 0.001 | 0.178 | 0.002 | 0.124 | 0.004 |
| −xz | −0.003 | 0.000 | 0.000 | 0.000 | −0.178 | −0.002 | 0.124 | 0.004 |
| +xy | 0.000 | 0.000 | 0.000 | 0.000 | 0.002 | 0.058 | 0.040 | 0.005 |
| −xy | 0.000 | −0.004 | −0.001 | 0.002 | −0.003 | −0.057 | 0.040 | 0.005 |

Each column of the stiffness is the difference between two such stresses over 0.012. So C₁₁ = (0.480 − (−0.495))/0.012 = 81.3 GPa. Making the matrix symmetric and giving it the relaxed structure's symmetry changes no entry by more than 0.1 GPa.

| C (GPa) | xx | yy | zz | yz | xz | xy |
| --- | --- | --- | --- | --- | --- | --- |
| xx | 81.3 | 4.2 | 26.9 | 0.1 | 0.1 | 0.0 |
| yy | 4.2 | 37.8 | 1.6 | −0.3 | 0.0 | 0.3 |
| zz | 26.9 | 1.6 | 90.1 | 5.4 | 0.1 | 0.1 |
| yz | 0.1 | −0.3 | 5.4 | 7.6 | 0.1 | −0.1 |
| xz | 0.1 | 0.0 | 0.1 | 0.1 | 29.7 | 0.4 |
| xy | 0.0 | 0.3 | 0.1 | −0.1 | 0.4 | 9.6 |

Its least eigenvalue is 7.2 GPa, so it resists every strain. Its inverse is the compliance S, and one over the sum of S's upper left nine entries is the static bulk modulus under even pressure, 23.9 GPa.

#### Grüneisen parameters

The force constants were calculated again in each of the twelve strained cells. A mode with eigenvector e and angular frequency ω then has γᵢ = −⟨e|∂D/∂εᵢ|e⟩/(2ω²) = −∂ln ω/∂εᵢ, where D is the dynamical matrix, and its volume parameter is the mean of γ along x, y and z. The optical modes at Γ are these. Modes within 0.005 THz share their mean.

| Mode | THz | Mostly | γ xx | γ yy | γ zz | γ volume |
| --- | --- | --- | --- | --- | --- | --- |
| 4 | 0.67 | Fr 71% | −0.91 | −0.24 | −0.59 | −0.58 |
| 5 | 0.84 | Fr 99% | 1.80 | 2.42 | −0.43 | 1.26 |
| 6 | 0.87 | Pd 56% | −0.26 | −4.22 | −6.45 | −3.64 |
| 7 | 1.01 | Fr 79% | 0.35 | 0.68 | −0.05 | 0.32 |
| 8 | 1.01 | Fr 66% | 0.35 | 0.68 | −0.05 | 0.32 |
| 9 | 1.05 | Fr 74% | −0.29 | −9.13 | −3.49 | −4.30 |
| 10 | 1.06 | Fr 95% | 1.37 | 1.04 | 0.50 | 0.97 |
| 11 | 1.12 | Fr 97% | 2.04 | 6.50 | 2.45 | 3.66 |
| 12 | 1.18 | Pd 52% | 2.09 | −0.15 | 0.86 | 0.93 |
| 13 | 1.28 | Fr 83% | 0.40 | −1.61 | −3.05 | −1.42 |
| 14 | 1.29 | Fr 94% | 0.73 | 0.65 | −0.63 | 0.25 |
| 15 | 1.40 | Fr 92% | 1.28 | 1.23 | 1.40 | 1.31 |
| 16 | 1.56 | Pd 57% | −1.29 | 1.62 | −3.13 | −0.93 |
| 17 | 1.72 | Fr 97% | 0.94 | 1.84 | −1.49 | 0.43 |
| 18 | 1.74 | Fr 97% | 0.94 | 2.01 | 0.97 | 1.31 |
| 19 | 1.88 | Pd 73% | −0.62 | −2.00 | −1.66 | −1.43 |
| 20 | 2.01 | Pd 87% | 0.26 | 1.65 | −2.53 | −0.21 |
| 21 | 2.06 | Pd 58% | 0.18 | 0.65 | −0.33 | 0.16 |
| 22 | 2.15 | Pd 98% | 3.31 | −0.08 | −0.70 | 0.84 |
| 23 | 2.24 | Pd 99% | 3.08 | −0.49 | −0.21 | 0.79 |
| 24 | 2.27 | Fr 86% | 0.95 | 3.42 | 0.67 | 1.68 |
| 25 | 2.45 | Fr 59% | 1.23 | 2.54 | 0.24 | 1.34 |
| 26 | 2.56 | Fr 85% | 0.83 | −1.39 | 0.19 | −0.12 |
| 27 | 2.73 | Pd 78% | −0.17 | 0.09 | −0.56 | −0.21 |
| 28 | 2.77 | Pd 76% | 0.45 | 0.38 | −0.51 | 0.11 |
| 29 | 2.89 | Pd 67% | −0.44 | 1.28 | −0.87 | −0.01 |
| 30 | 2.90 | Pd 78% | −0.58 | 1.46 | −0.35 | 0.18 |
| 31 | 2.92 | Pd 78% | −0.47 | 1.40 | −0.68 | 0.08 |
| 32 | 3.26 | Pd 94% | 0.77 | 0.81 | 0.17 | 0.58 |
| 33 | 3.77 | Pd 100% | 3.88 | −0.03 | −0.44 | 1.14 |
| 34 | 3.97 | Pd 99% | 2.88 | −0.07 | 1.97 | 1.60 |
| 35 | 3.99 | Pd 100% | 4.09 | −0.11 | 0.69 | 1.56 |
| 36 | 4.00 | Pd 97% | 1.20 | 0.33 | 3.44 | 1.66 |
| 37 | 4.01 | Pd 96% | 0.17 | 0.34 | 4.18 | 1.56 |
| 38 | 4.82 | Pd 100% | 1.21 | −0.09 | 3.41 | 1.51 |
| 39 | 4.87 | Pd 100% | 1.64 | 0.06 | 3.19 | 1.63 |
| 40 | 5.05 | Pd 100% | 4.34 | −0.30 | −0.07 | 1.32 |
| 41 | 5.15 | Pd 100% | 3.90 | −0.02 | 0.38 | 1.42 |
| 42 | 6.00 | Pd 100% | 0.45 | −0.07 | 5.06 | 1.81 |
| 43 | 6.12 | Pd 100% | 0.85 | 0.08 | 4.82 | 1.92 |
| 44 | 6.32 | Pd 100% | 1.02 | 0.11 | 4.61 | 1.91 |
| 45 | 6.34 | Pd 100% | 1.01 | 0.11 | 4.64 | 1.92 |
| 46 | 6.40 | Pd 100% | 4.32 | −0.09 | 1.52 | 1.92 |
| 47 | 6.49 | Pd 100% | 3.93 | −0.08 | 1.67 | 1.84 |
| 48 | 6.77 | Pd 100% | 3.75 | −0.17 | 1.63 | 1.74 |

Over the whole mesh, with the branches numbered by frequency at each wave vector:

| Branch | Range (THz) | Mean γ | Its standard deviation | Heat capacity at 300 K (k) | Mostly |
| --- | --- | --- | --- | --- | --- |
| 1 | 0.16 to 0.99 | 0.25 | 1.31 | 0.999 | Fr 68% |
| 2 | 0.20 to 1.03 | −0.03 | 0.92 | 0.999 | Fr 77% |
| 3 | 0.31 to 1.14 | −0.31 | 1.13 | 0.998 | Fr 74% |
| 4 | 0.63 to 1.17 | −0.40 | 1.04 | 0.998 | Fr 73% |
| 5 | 0.80 to 1.19 | −0.43 | 1.08 | 0.998 | Fr 74% |
| 6 | 0.86 to 1.21 | −0.89 | 1.16 | 0.997 | Fr 68% |
| 7 | 0.88 to 1.30 | −0.09 | 1.00 | 0.997 | Fr 81% |
| 8 | 0.98 to 1.34 | 0.25 | 0.86 | 0.997 | Fr 85% |
| 9 | 1.03 to 1.37 | −0.04 | 1.13 | 0.997 | Fr 85% |
| 10 | 1.07 to 1.41 | 0.67 | 1.19 | 0.997 | Fr 85% |
| 11 | 1.12 to 1.53 | 0.45 | 0.80 | 0.996 | Fr 79% |
| 12 | 1.21 to 1.55 | 0.10 | 0.97 | 0.996 | Fr 79% |
| 13 | 1.25 to 1.60 | 0.27 | 0.63 | 0.996 | Fr 79% |
| 14 | 1.29 to 1.62 | 0.35 | 0.62 | 0.995 | Fr 68% |
| 15 | 1.36 to 1.74 | 0.55 | 0.84 | 0.995 | Fr 71% |
| 16 | 1.50 to 1.76 | 0.55 | 0.66 | 0.994 | Fr 61% |
| 17 | 1.64 to 1.94 | 0.75 | 0.35 | 0.993 | Fr 69% |
| 18 | 1.72 to 1.97 | 0.55 | 0.63 | 0.993 | Fr 67% |
| 19 | 1.79 to 2.05 | 0.19 | 0.71 | 0.992 | Fr 59% |
| 20 | 1.83 to 2.15 | 0.08 | 0.67 | 0.992 | Fr 57% |
| 21 | 1.93 to 2.20 | 0.15 | 0.82 | 0.991 | Fr 59% |
| 22 | 1.97 to 2.34 | 0.02 | 0.81 | 0.990 | Fr 51% |
| 23 | 2.04 to 2.76 | 0.59 | 0.66 | 0.988 | Pd 65% |
| 24 | 2.07 to 2.78 | 0.41 | 0.52 | 0.987 | Pd 72% |
| 25 | 2.28 to 2.80 | 0.41 | 0.33 | 0.986 | Pd 74% |
| 26 | 2.34 to 2.82 | 0.39 | 0.26 | 0.985 | Pd 81% |
| 27 | 2.57 to 2.87 | 0.35 | 0.27 | 0.984 | Pd 86% |
| 28 | 2.77 to 2.89 | 0.19 | 0.19 | 0.983 | Pd 78% |
| 29 | 2.84 to 2.98 | 0.12 | 0.21 | 0.982 | Pd 76% |
| 30 | 2.88 to 3.12 | 0.42 | 0.33 | 0.981 | Pd 74% |
| 31 | 2.91 to 3.31 | 0.64 | 0.62 | 0.980 | Pd 77% |
| 32 | 3.24 to 3.50 | 1.09 | 0.34 | 0.977 | Pd 96% |
| 33 | 3.33 to 3.81 | 1.47 | 0.20 | 0.973 | Pd 98% |
| 34 | 3.44 to 3.91 | 1.45 | 0.27 | 0.971 | Pd 97% |
| 35 | 3.84 to 4.16 | 1.59 | 0.08 | 0.967 | Pd 99% |
| 36 | 3.99 to 4.33 | 1.59 | 0.07 | 0.965 | Pd 99% |
| 37 | 4.02 to 4.52 | 1.59 | 0.09 | 0.962 | Pd 99% |
| 38 | 4.07 to 4.74 | 1.59 | 0.12 | 0.959 | Pd 100% |
| 39 | 4.39 to 4.95 | 1.60 | 0.10 | 0.955 | Pd 100% |
| 40 | 4.48 to 5.22 | 1.59 | 0.07 | 0.951 | Pd 100% |
| 41 | 4.75 to 5.31 | 1.54 | 0.11 | 0.947 | Pd 100% |
| 42 | 5.21 to 5.99 | 1.78 | 0.08 | 0.934 | Pd 100% |
| 43 | 5.97 to 6.27 | 1.88 | 0.05 | 0.923 | Pd 100% |
| 44 | 6.00 to 6.35 | 1.86 | 0.04 | 0.920 | Pd 100% |
| 45 | 6.32 to 6.60 | 1.88 | 0.03 | 0.917 | Pd 100% |
| 46 | 6.38 to 6.61 | 1.85 | 0.02 | 0.916 | Pd 100% |
| 47 | 6.50 to 6.86 | 1.83 | 0.02 | 0.910 | Pd 100% |
| 48 | 6.70 to 6.89 | 1.83 | 0.04 | 0.908 | Pd 100% |

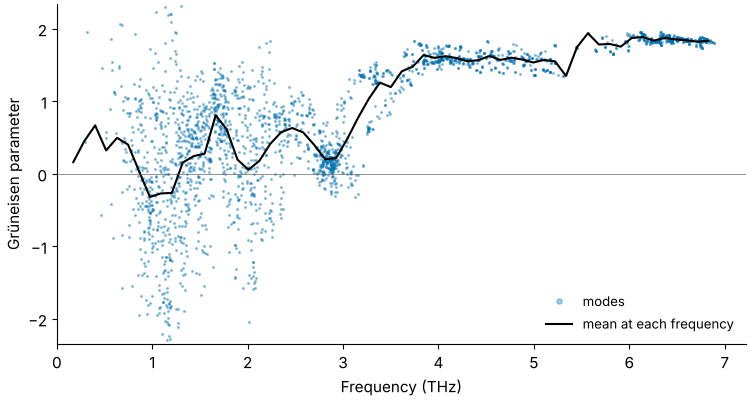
The volume Grüneisen parameters of 2,500 modes of S128 picked at random from the mesh, of which 20 lie outside the plot. A positive one softens as the crystal swells. Modes with a negative one hold 20.5% of the heat capacity at 300 K.

#### Expansion to first order

Warming at a fixed cell builds up a thermal pressure, positive in compression, whose slope with temperature is Σ c·γᵢ/V over the modes, where c is a mode's heat capacity. Letting the cell yield turns that into α = S·Σ c·γ/V. At 300 K, Cv = 2.9255 k per atom and V = 37.212 Å³ per atom, so Cv/V = 1.0854 MPa/K.

| Direction | γ, weighted by heat capacity | Thermal pressure's slope (MPa/K) | α (10⁻⁶/K) |
| --- | --- | --- | --- |
| xx | 1.269 | 1.377 | 13.94 |
| yy | 0.424 | 0.460 | 9.42 |
| zz | 0.408 | 0.443 | 8.24 |
| yz | −0.851 | −0.923 | −128.26 |
| xz | 0.066 | 0.072 | 2.86 |
| xy | −0.133 | −0.144 | −17.29 |

The first three add up to a volume coefficient of 31.6×10⁻⁶/K, and the shears are engineering strains. The tensor's principal values are −55.7, 13.5, 73.8×10⁻⁶/K. Zero-point motion alone swells the static cell by 0.27% in volume. The heat capacity at constant pressure adds T·V·α·C·α, which is 0.1199 k per atom at 300 K.

| T (K) | γ = αBV/Cv | α along a (10⁻⁶/K) | along b | along c | α volume | Volume over the static one (%) | Cp (J/(K mol of atoms)) |
| --- | --- | --- | --- | --- | --- | --- | --- |
| 30 | 0.542 | 3.54 | 1.65 | −4.36 | 9.24 | 0.285 | 9.162 |
| 40 | 0.568 | 4.94 | 2.16 | −4.56 | 12.80 | 0.296 | 12.132 |
| 50 | 0.592 | 6.27 | 2.50 | −4.24 | 15.90 | 0.310 | 14.484 |
| 75 | 0.635 | 8.97 | 2.86 | −2.81 | 21.69 | 0.358 | 18.494 |
| 100 | 0.659 | 10.73 | 2.94 | −1.59 | 25.26 | 0.417 | 20.825 |
| 125 | 0.672 | 11.83 | 2.94 | −0.75 | 27.44 | 0.483 | 22.243 |
| 150 | 0.680 | 12.53 | 2.94 | −0.19 | 28.83 | 0.554 | 23.161 |
| 200 | 0.689 | 13.32 | 2.92 | 0.46 | 30.38 | 0.702 | 24.254 |
| 250 | 0.693 | 13.72 | 2.90 | 0.79 | 31.16 | 0.856 | 24.888 |
| 300 | 0.696 | 13.95 | 2.89 | 0.99 | 31.61 | 1.013 | 25.321 |
| 350 | 0.697 | 14.09 | 2.89 | 1.11 | 31.88 | 1.172 | 25.654 |
| 400 | 0.698 | 14.18 | 2.88 | 1.19 | 32.06 | 1.332 | 25.932 |

Under 30 K the mesh is too coarse for the few modes that count. By 450 K the strain from warming has passed 1.7% in the mean or 3% in one direction, and a theory of first order gives no value.

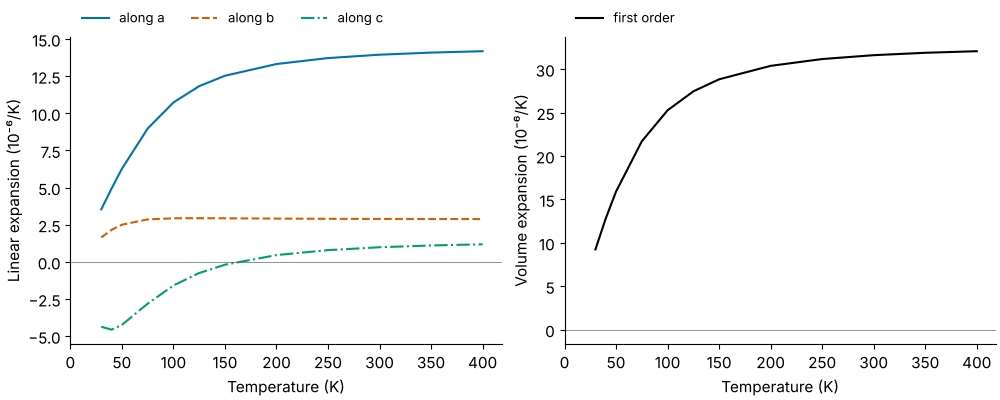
The coefficients of thermal expansion of S128, along the conventional cell's axes to first order (left) and of its volume (right). The first-order curves end before the strain from warming passes 1.7% in the mean or 3% in one direction.

#### The quasi-harmonic approximation over volume

At each of these volumes the cell's shape and the atoms were relaxed in the static potential, and the phonons were calculated again. Energies are in meV per atom, the static one being measured from the static minimum.

| Change (%) | Volume (Å³/atom) | Static energy | Static pressure (GPa) | Lowest mode (THz) | Mean (THz) | Phonons' free energy at 0 K | 300 K | 600 K | 900 K | In the fit |
| --- | --- | --- | --- | --- | --- | --- | --- | --- | --- | --- |
| −3.5 | 35.910 | 1.83 | 0.336 | 0.12 | 2.947 | 18.28 | −74.59 | −258.21 | −482.07 | no |
| −2.0 | 36.468 | 1.01 | 0.225 | 0.10i | 2.953 | 18.32 | −73.85 | −256.68 | −479.75 | no |
| −1.0 | 36.840 | 0.29 | 0.246 | 0.15 | 2.974 | 18.45 | −72.37 | −253.76 | −475.40 | no |
| 0.0 | 37.212 | 0.00 | 0.000 | 0.16 | 2.958 | 18.35 | −72.42 | −253.84 | −475.52 | no |
| 1.0 | 37.585 | 0.27 | −0.228 | 0.16 | 2.929 | 18.17 | −73.29 | −255.54 | −478.06 | no |
| 2.0 | 37.957 | 1.03 | −0.423 | 0.14 | 2.891 | 17.94 | −74.63 | −258.19 | −482.03 | no |
| 3.5 | 38.515 | 2.33 | −0.511 | 0.05 | 2.836 | 17.59 | −77.53 | −263.95 | −490.63 | no |
| 5.0 | 39.073 | 2.74 | −0.063 | 0.09 | 2.844 | 17.64 | −78.84 | −266.62 | −494.65 | no |
| 7.0 | 39.817 | 1.99 | −0.010 | 0.08 | 2.837 | 17.60 | −79.56 | −268.05 | −496.80 | no |
| 9.5 | 40.748 | 3.37 | −0.456 | 0.08 | 2.785 | 17.27 | −80.58 | −270.02 | −499.74 | no |

Modes that are imaginary or under 0.1 THz are left out of the sums, and take their entropy with them. So the fit uses the longest run of volumes round the static one in which a real lowest mode keeps a third of its frequency, the share that is left out changes by under 0.05%, the cell relaxed, and the results lie on smooth curves.

Fewer than five volumes remain, or the least free energy lies outside them even at 0 K, so this route gives no value.

#### Error bars

The first-order calculation was repeated with a supercell of 64 atoms, a mesh of 14×6×4 and strains of ±1.0%. Its lowest mode is 0.23 THz. At 300 K the two runs give the following.

| Run | α along a (10⁻⁶/K) | along b | along c | α volume | γ = αBV/Cv | Static B (GPa) | Cp (J/(K mol of atoms)) | Entropy (J/(K mol of atoms)) |
| --- | --- | --- | --- | --- | --- | --- | --- | --- |
| Main | 13.95 | 2.89 | 0.99 | 31.61 | 0.70 | 23.90 | 25.32 | 48.87 |
| Repeated | 14.31 | 8.51 | 0.14 | 34.25 | 0.74 | 23.42 | 25.08 | 48.88 |

The potential was tested against r²SCAN+rVV10 in a cell of 16 atoms of S128, at rest and with every atom moved at random by about 0.06 Å along each axis, one way and then the opposite way. The part of the forces that changes sign is harmonic, and the part that keeps its sign is anharmonic.

| Part | DFT's rms force (eV/Å) | The potential's over DFT's, by least squares | Rms miss |
| --- | --- | --- | --- |
| Harmonic | 0.4452 | 1.09 | 13% |
| Anharmonic | 0.0714 | 1.07 | 22% |

Scaling each set of constants to match DFT gives a further row. The expansion goes as the cubic constants over the square of the harmonic ones, γ as their plain ratio, B as the harmonic ones, and the entropy as −1.5R times their logarithm.

| Value | Source | Arithmetic | Change |
| --- | --- | --- | --- |
| Volume expansion, first order (10⁻⁶/K) | supercell, mesh and strain | 34.25 − 31.61 | 2.64 |
| Volume expansion, first order (10⁻⁶/K) | the potential against DFT | 31.61 × (1.09²/1.07 − 1) | 3.49 |
| Grüneisen parameter, αBV/Cv | supercell, mesh and strain | 0.74 − 0.70 | 0.04 |
| Grüneisen parameter, αBV/Cv | the potential against DFT | 0.70 × (1.09/1.07 − 1) | 0.01 |
| Cp (J/(K mol of atoms)) | supercell, mesh and strain | 25.08 − 25.32 | −0.24 |
| Cp (J/(K mol of atoms)) | the expansion's bar | 2 × 4.38/142.95 × 1.00, which is Cp − Cv; 142.95 is the sum of the principal expansions without their signs | 0.06 |
| Vibrational entropy (J/(K mol of atoms)) | supercell, mesh and strain | 48.88 − 48.87 | 0.01 |
| Vibrational entropy (J/(K mol of atoms)) | the potential against DFT | 1.5R × ln 1.09 | 1.07 |
| Static bulk modulus (GPa) | supercell, mesh and strain | 23.42 − 23.90 | −0.48 |
| Static bulk modulus (GPa) | the potential against DFT | 23.90 × (1/1.09 − 1) | −1.97 |

A value's bar is the root of the sum of the squares of its changes, and at least one in the last place that is printed.

### The polymorph's values

| At 300 K | Value | Error bar | The bar covers |
| --- | --- | --- | --- |
| Volume expansion, first order (10⁻⁶/K) | 31.6 | ±4.4 | supercell, mesh and strain; the potential against DFT |
| Grüneisen parameter, αBV/Cv | 0.70 | ±0.04 | supercell, mesh and strain; the potential against DFT |
| Cp (J/(K mol of atoms)) | 25.32 | ±0.25 | supercell, mesh and strain; the expansion's bar |
| Vibrational entropy (J/(K mol of atoms)) | 48.87 | ±1.07 | supercell, mesh and strain; the potential against DFT |
| Static bulk modulus (GPa) | 23.9 | ±2.0 | supercell, mesh and strain; the potential against DFT |
| Cp (J/(g K)) | 0.169 | ±0.002 | supercell, mesh and strain; the expansion's bar |
| Debye temperature of the hot limit, from the mean square frequency (K) | 215 | not calculated | nothing |

The linear expansion of S128 at 300 K, to first order and in 10⁻⁶/K, is:

| Run | Along a | Along b | Along c | Least principal value | Middle | Greatest |
| --- | --- | --- | --- | --- | --- | --- |
| Main | 13.9 | 2.9 | 1.0 | −55.7 | 13.5 | 73.8 |
| Repeated with other settings | 14.3 | 8.5 | 0.1 | −43.2 | 13.6 | 63.9 |

As a test, six supercells were drawn from the harmonic phonons' own distribution of displacements, with zero-point motion. This is the rms force that the harmonic constants miss in them, as a share of the whole, at the first of 100, 300 and 600 K where it passes 40%. A large share need not shift an element's mean frequency much.

| T (K) | All atoms of S128 | Pd | Fr |
| --- | --- | --- | --- |
| 300 | 28% | 24% | 52% |

No bar covers anharmonicity beyond the quasi-harmonic level or the functional's error. The test against DFT enters only as overall ratios of the forces in a fixed cell, and strains nothing, so the potential's error can be far over these bars, most of all in the bulk modulus. For S128 the route over volume gave too little to compare with, so the expansion's bar lacks the two theories' difference, which may be its largest part. For these phonons DFT's structure of S128 was relaxed afresh in PET-MAD, which changed it by 6.3% in volume and up to 0.42 Å in an atom's place. The phonons are those of the result, which can differ from the search's structure too. For Fr in S128 52% of the rms force isn't harmonic at 300 K, so that element's motion is rough from there. Values above room temperature assume that the phase survives. The electrons' heat capacity is left out.

## Thermal conductivity of the lattice of polymorph S128

The potential here is PET-MAD (pet-mad-s v1.6.0), an open one that learned r²SCAN and covers these elements. It has no spin–orbit coupling, and no bar covers that. Fr is given a mass of 223.02, and the heat and damage of radioactive decay are left out.

Phonons carry heat in two ways. Each mode travels as a particle until it is scattered, which gives κ = Σ c·v·v·τ/V from its heat capacity c, group velocity v and lifetime τ. Where branches lie closer together than their widths, heat also passes between them like a wave. That second part, the coherence, comes from the terms of the Green–Kubo formula that join two different branches at one wave vector, each weighted by a Lorentzian of their difference in frequency with the sum of their widths. It is negligible in simple crystals, but its share grows with temperature, and it can dominate in large or soft cells. Both need the modes' widths, and so the cubic part of the energy.

### Polymorph S128

The structure (16 atoms in the primitive cell) is at rest in the potential, and its harmonic constants come from a supercell of 128 atoms.

#### How anharmonic it is

Six supercells were drawn at each temperature from the harmonic phonons' own distribution of displacements, with zero-point motion and without modes under 0.3 THz. The measure is the rms of the force that the harmonic constants miss, over the rms of the whole force. Perturbation theory is taken here to be rough where that passes 0.4.

| T (K) | All atoms | Pd | Fr |
| --- | --- | --- | --- |
| 100 | 0.187 | 0.158 | 0.358 |
| 300 | 0.281 | 0.243 | 0.523 |
| 600 | 0.360 | 0.324 | 0.587 |

#### Third-order force constants

Each atom of the primitive cell was moved by ±0.03 Å along each axis, together with each atom within 6.67 Å of it, in a supercell of 96 atoms. That took 18,288 supercells. From the force F on a third atom, Φ = −[F(+,+) − F(+,−) − F(−,+) + F(−,−)]/(4h²), where h is the step. The constants were kept for the 9,112 ordered sets of three atoms, the first in the primitive cell, that all lie within that range of one another. They should not depend on the order of the three, and averaging over the orders changed them by 1.96%. They should also sum to zero over any one atom, since moving the whole crystal costs nothing. The cut-off breaks that rule slightly, and restoring it changed them by 2.55%.

#### Widths

A mode decays into two others, or merges with one, at a rate given by the golden rule, and its width is that rate over 2π. The sum runs over a mesh of 490 wave vectors, of which 246 are distinct, with tetrahedra for the conservation of energy. Natural isotopes add a width that doesn't depend on temperature. Widths here are full widths in THz, and a lifetime is τ = 1/(2π × width). These are the optical modes at Γ. The rule fails for a mode that is wider than its frequency, and overstates the isotopes' width in a flat branch.

| Mode | THz | Width at 100 K | 300 K | 600 K | From isotopes | Lifetime at 300 K (ps) |
| --- | --- | --- | --- | --- | --- | --- |
| 4 | 0.67 | 0.0065 | 0.0205 | 0.0411 | 0.0000 | 7.78 |
| 5 | 0.84 | 0.0162 | 0.0503 | 0.1009 | 0.0000 | 3.16 |
| 6 | 0.87 | 0.0335 | 0.1049 | 0.2106 | 0.0000 | 1.52 |
| 7 | 1.01 | 0.0134 | 0.0418 | 0.0839 | 0.0000 | 3.81 |
| 8 | 1.01 | 0.0109 | 0.0341 | 0.0684 | 0.0000 | 4.67 |
| 9 | 1.05 | 0.0447 | 0.1396 | 0.2803 | 0.0001 | 1.14 |
| 10 | 1.06 | 0.0227 | 0.0709 | 0.1424 | 0.0000 | 2.24 |
| 11 | 1.12 | 0.0220 | 0.0687 | 0.1379 | 0.0000 | 2.32 |
| 12 | 1.18 | 0.0064 | 0.0203 | 0.0409 | 0.0000 | 7.83 |
| 13 | 1.28 | 0.0299 | 0.0930 | 0.1865 | 0.0001 | 1.71 |
| 14 | 1.29 | 0.0166 | 0.0514 | 0.1032 | 0.0000 | 3.09 |
| 15 | 1.40 | 0.0071 | 0.0222 | 0.0447 | 0.0000 | 7.15 |
| 16 | 1.56 | 0.0132 | 0.0417 | 0.0840 | 0.0003 | 3.78 |
| 17 | 1.72 | 0.0518 | 0.1559 | 0.3120 | 0.0000 | 1.02 |
| 18 | 1.74 | 0.0373 | 0.1118 | 0.2237 | 0.0000 | 1.42 |
| 19 | 1.88 | 0.0404 | 0.1261 | 0.2535 | 0.0018 | 1.24 |
| 20 | 2.01 | 0.0184 | 0.0615 | 0.1246 | 0.0011 | 2.54 |
| 21 | 2.06 | 0.0485 | 0.1482 | 0.2972 | 0.0008 | 1.07 |
| 22 | 2.15 | 0.0208 | 0.0798 | 0.1638 | 0.0002 | 1.99 |
| 23 | 2.24 | 0.0233 | 0.0838 | 0.1709 | 0.0003 | 1.89 |
| 24 | 2.27 | 0.0591 | 0.1773 | 0.3546 | 0.0001 | 0.897 |
| 25 | 2.45 | 0.0570 | 0.1700 | 0.3398 | 0.0005 | 0.934 |
| 26 | 2.56 | 0.1108 | 0.3259 | 0.6507 | 0.0001 | 0.488 |
| 27 | 2.73 | 0.0540 | 0.1641 | 0.3289 | 0.0018 | 0.959 |
| 28 | 2.77 | 0.0417 | 0.1267 | 0.2540 | 0.0030 | 1.23 |
| 29 | 2.89 | 0.0290 | 0.0868 | 0.1736 | 0.0069 | 1.70 |
| 30 | 2.90 | 0.0189 | 0.0599 | 0.1205 | 0.0074 | 2.37 |
| 31 | 2.92 | 0.0270 | 0.0828 | 0.1662 | 0.0053 | 1.81 |
| 32 | 3.26 | 0.0268 | 0.0811 | 0.1626 | 0.0059 | 1.83 |
| 33 | 3.77 | 0.0282 | 0.0906 | 0.1826 | 0.0027 | 1.71 |
| 34 | 3.97 | 0.0347 | 0.1131 | 0.2284 | 0.0031 | 1.37 |
| 35 | 3.99 | 0.0321 | 0.1045 | 0.2110 | 0.0037 | 1.47 |
| 36 | 4.00 | 0.0308 | 0.0966 | 0.1943 | 0.0024 | 1.61 |
| 37 | 4.01 | 0.0400 | 0.1217 | 0.2439 | 0.0020 | 1.29 |
| 38 | 4.82 | 0.0351 | 0.1098 | 0.2207 | 0.0036 | 1.40 |
| 39 | 4.87 | 0.0372 | 0.1171 | 0.2357 | 0.0034 | 1.32 |
| 40 | 5.05 | 0.0471 | 0.1366 | 0.2726 | 0.0039 | 1.13 |
| 41 | 5.15 | 0.0416 | 0.1211 | 0.2415 | 0.0051 | 1.26 |
| 42 | 6.00 | 0.0589 | 0.1573 | 0.3108 | 0.0030 | 0.993 |
| 43 | 6.12 | 0.0538 | 0.1431 | 0.2826 | 0.0095 | 1.04 |
| 44 | 6.32 | 0.0464 | 0.1224 | 0.2416 | 0.0106 | 1.20 |
| 45 | 6.34 | 0.0514 | 0.1356 | 0.2676 | 0.0202 | 1.02 |
| 46 | 6.40 | 0.0753 | 0.1969 | 0.3881 | 0.0271 | 0.710 |
| 47 | 6.49 | 0.1241 | 0.3217 | 0.6336 | 0.0038 | 0.489 |
| 48 | 6.77 | 0.0675 | 0.1742 | 0.3428 | 0.0069 | 0.879 |

Over the whole mesh at 300 K, with the branches numbered by frequency and the means weighted by heat capacity:

| Branch | Mean THz | Heat capacity (kJ/(m³ K)) | Mean speed (km/s) | Mean width (THz) | Particle conductivity (mW/(m K)) |
| --- | --- | --- | --- | --- | --- |
| 1 | 0.72 | 23.1 | 0.743 | 0.0478 | 32.2 |
| 2 | 0.79 | 23.1 | 0.673 | 0.0516 | 31.2 |
| 3 | 0.87 | 23.1 | 0.662 | 0.0562 | 32.3 |
| 4 | 0.95 | 23.1 | 0.555 | 0.0449 | 14.9 |
| 5 | 1.03 | 23.1 | 0.454 | 0.0419 | 9.1 |
| 6 | 1.08 | 23.1 | 0.372 | 0.0486 | 4.6 |
| 7 | 1.14 | 23.1 | 0.398 | 0.0481 | 5.9 |
| 8 | 1.18 | 23.1 | 0.361 | 0.0528 | 4.0 |
| 9 | 1.22 | 23.1 | 0.354 | 0.0630 | 3.3 |
| 10 | 1.27 | 23.1 | 0.350 | 0.0463 | 4.4 |
| 11 | 1.34 | 23.1 | 0.379 | 0.0458 | 5.7 |
| 12 | 1.39 | 23.1 | 0.359 | 0.0462 | 5.5 |
| 13 | 1.44 | 23.1 | 0.367 | 0.0440 | 5.5 |
| 14 | 1.49 | 23.1 | 0.374 | 0.0416 | 6.4 |
| 15 | 1.58 | 23.1 | 0.446 | 0.0631 | 10.5 |
| 16 | 1.67 | 23.1 | 0.430 | 0.0713 | 7.1 |
| 17 | 1.76 | 23.0 | 0.481 | 0.1072 | 6.7 |
| 18 | 1.82 | 23.0 | 0.397 | 0.1158 | 2.3 |
| 19 | 1.92 | 23.0 | 0.426 | 0.1288 | 3.5 |
| 20 | 2.00 | 23.0 | 0.424 | 0.1623 | 4.1 |
| 21 | 2.08 | 23.0 | 0.436 | 0.1898 | 3.2 |
| 22 | 2.17 | 23.0 | 0.546 | 0.1828 | 3.2 |
| 23 | 2.34 | 22.9 | 0.846 | 0.1468 | 11.3 |
| 24 | 2.48 | 22.9 | 0.710 | 0.1182 | 8.2 |
| 25 | 2.56 | 22.9 | 0.597 | 0.1122 | 6.2 |
| 26 | 2.65 | 22.8 | 0.627 | 0.0991 | 9.1 |
| 27 | 2.78 | 22.8 | 0.416 | 0.0856 | 4.7 |
| 28 | 2.84 | 22.8 | 0.228 | 0.1037 | 0.9 |
| 29 | 2.90 | 22.8 | 0.227 | 0.1104 | 0.8 |
| 30 | 2.96 | 22.8 | 0.394 | 0.1145 | 2.6 |
| 31 | 3.11 | 22.7 | 0.718 | 0.1138 | 8.5 |
| 32 | 3.33 | 22.6 | 0.594 | 0.0879 | 6.6 |
| 33 | 3.62 | 22.6 | 0.895 | 0.1006 | 13.0 |
| 34 | 3.74 | 22.5 | 0.943 | 0.1014 | 14.7 |
| 35 | 3.98 | 22.4 | 0.840 | 0.1193 | 10.3 |
| 36 | 4.12 | 22.4 | 1.250 | 0.1122 | 19.1 |
| 37 | 4.24 | 22.3 | 1.324 | 0.1159 | 22.8 |
| 38 | 4.43 | 22.2 | 1.160 | 0.1180 | 16.3 |
| 39 | 4.68 | 22.1 | 1.368 | 0.1220 | 21.6 |
| 40 | 4.85 | 22.1 | 1.093 | 0.1222 | 14.5 |
| 41 | 5.07 | 22.0 | 0.923 | 0.1302 | 10.2 |
| 42 | 5.68 | 21.7 | 1.123 | 0.1429 | 13.2 |
| 43 | 6.15 | 21.4 | 0.443 | 0.1611 | 1.8 |
| 44 | 6.26 | 21.3 | 0.378 | 0.1694 | 1.7 |
| 45 | 6.41 | 21.3 | 0.394 | 0.2194 | 1.3 |
| 46 | 6.46 | 21.2 | 0.418 | 0.2233 | 1.1 |
| 47 | 6.67 | 21.1 | 0.410 | 0.2566 | 0.8 |
| 48 | 6.78 | 21.0 | 0.228 | 0.2448 | 0.3 |

The heat capacity comes to 1.09 MJ/(m³ K), and the last column to 0.427 W/(m K). The mean mode moves at 0.59 km/s and has a width of 0.11 THz, against a mean spacing between branches of 6.89/48 = 0.14 THz. Weighted by the particle conductivity, the median speed is 1.27 km/s, the median lifetime 2.0 ps and the median mean free path 2.5 nm.

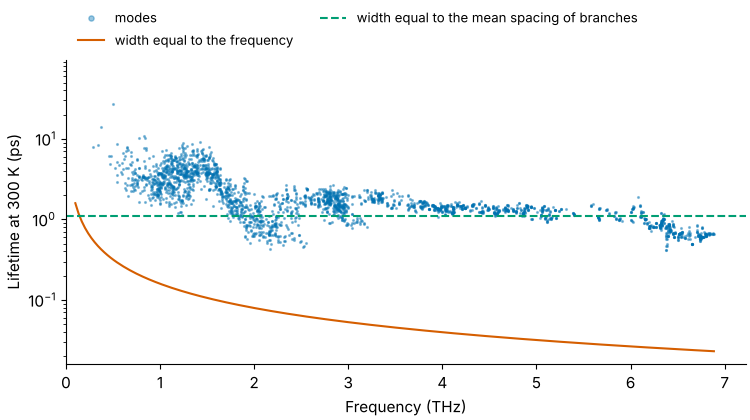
The lifetimes at 300 K of 2,500 modes of S128, picked at random from the mesh's distinct wave vectors. Modes below the dashed line overlap their neighbours, as do some above it where branches crowd. Below the solid line a mode would hardly oscillate, and none of those drawn lies there.

#### The conductivity

Conductivities are in W/(m K). x, y and z are the Cartesian axes in which the conventional cell's unit vectors are a = (−1.000, 0.000, −0.001), b = (−0.003, 0.999, 0.051), c = (0.001, −0.057, −0.998).

| T (K) | xx | yy | zz | yz | xz | xy | Mean as particles | Mean between branches | Mean in total | Width ÷ frequency, capped at 100%, mean by heat capacity |
| --- | --- | --- | --- | --- | --- | --- | --- | --- | --- | --- |
| 50 | 2.863 | 0.856 | 2.180 | 0.040 | −0.024 | 0.019 | 1.884 | 0.082 | 1.966 | 0.7% |
| 100 | 1.842 | 0.451 | 1.588 | 0.047 | −0.009 | 0.009 | 1.150 | 0.144 | 1.294 | 1.4% |
| 150 | 1.370 | 0.322 | 1.237 | 0.039 | −0.006 | 0.006 | 0.815 | 0.161 | 0.976 | 2.1% |
| 200 | 1.101 | 0.259 | 1.021 | 0.033 | −0.005 | 0.004 | 0.628 | 0.166 | 0.793 | 2.8% |
| 300 | 0.808 | 0.196 | 0.777 | 0.025 | −0.003 | 0.003 | 0.427 | 0.166 | 0.594 | 4.2% |
| 400 | 0.653 | 0.165 | 0.643 | 0.021 | −0.003 | 0.002 | 0.323 | 0.164 | 0.487 | 5.6% |
| 500 | 0.556 | 0.147 | 0.558 | 0.018 | −0.002 | 0.002 | 0.260 | 0.161 | 0.421 | 7.0% |
| 600 | 0.490 | 0.136 | 0.499 | 0.016 | −0.002 | 0.002 | 0.217 | 0.158 | 0.375 | 8.4% |
| 750 | 0.423 | 0.124 | 0.438 | 0.014 | −0.002 | 0.001 | 0.174 | 0.154 | 0.328 | 10.4% |
| 900 | 0.376 | 0.116 | 0.394 | 0.012 | −0.001 | 0.001 | 0.145 | 0.150 | 0.296 | 12.5% |

At 300 K the principal values are 0.195, 0.778 and 0.809, and the terms between branches give 28% of the mean. From 300 to 600 K the mean goes as T to the power −0.66, where particles with a classical heat capacity would give −1. The value at 50 K hangs on few modes, and is the least sure.

With the heat capacity C, the mean conductivity gives the diffusivity κ/C, which sets how fast a change of temperature spreads, and the effusivity √(κC), which sets how much heat a surface takes up.

| T (K) | κ (W/(m K)) | C (MJ/(m³ K)) | Diffusivity (mm²/s) | Effusivity (W √s/(m² K)) |
| --- | --- | --- | --- | --- |
| 100 | 1.29 | 0.916 | 1.41 | 1090 |
| 300 | 0.594 | 1.09 | 0.547 | 800 |
| 600 | 0.375 | 1.11 | 0.339 | 640 |

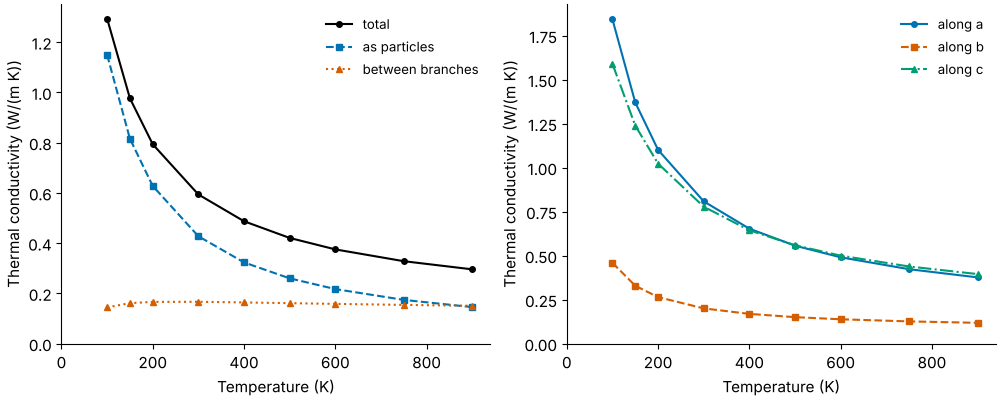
The lattice's thermal conductivity of S128, from the first run (on a mesh, with Lorentzian lines), as the mean over directions with its two parts (left), and in total along the conventional cell's axes (right).

#### Which phonons carry it

| Frequency (THz) | Particle conductivity at 300 K (mW/(m K)) |
| --- | --- |
| 0.00 to 0.34 | 15.4 |
| 0.34 to 0.69 | 62.7 |
| 0.69 to 1.03 | 39.9 |
| 1.03 to 1.38 | 34.6 |
| 1.38 to 1.72 | 32.9 |
| 1.72 to 2.07 | 16.0 |
| 2.07 to 2.41 | 12.5 |
| 2.41 to 2.75 | 29.7 |
| 2.75 to 3.10 | 8.2 |
| 3.10 to 3.44 | 13.8 |
| 3.44 to 3.79 | 23.5 |
| 3.79 to 4.13 | 25.8 |
| 4.13 to 4.48 | 38.1 |
| 4.48 to 4.82 | 34.9 |
| 4.82 to 5.16 | 17.8 |
| 5.16 to 5.51 | 5.6 |
| 5.51 to 5.85 | 7.3 |
| 5.85 to 6.20 | 4.1 |
| 6.20 to 6.54 | 3.2 |
| 6.54 to 6.89 | 1.4 |

| Mean free path up to (nm) | Share of the particle conductivity |
| --- | --- |
| 0.24 | 0.3% |
| 0.48 | 2.0% |
| 0.96 | 7.6% |
| 1.9 | 33.7% |
| 3.9 | 72.7% |
| 7.7 | 83.8% |
| 15 | 90.4% |
| 31 | 95.0% |
| 62 | 98.5% |

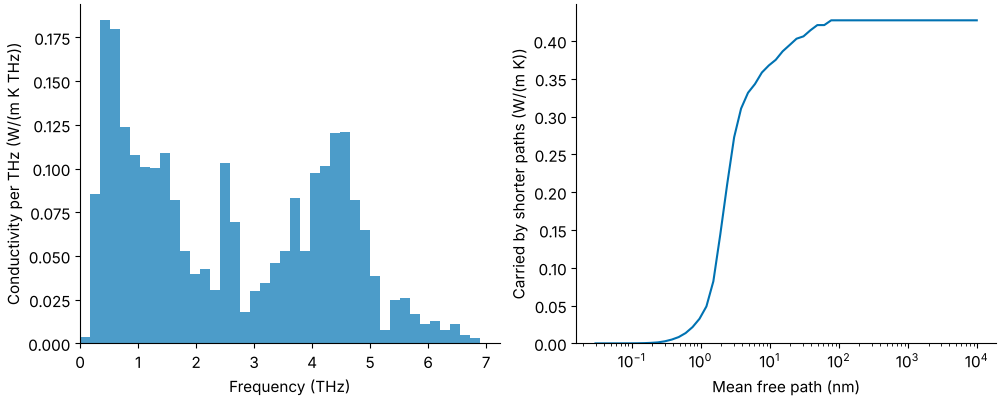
Which phonons of S128 carry the particle part of the conductivity at 300 K, by frequency (left) and accumulated over mean free path (right). Half of it comes from under 2.4 THz, and half from paths shorter than 2.5 nm.

Walls a distance L apart add a rate of about v/L to each mode. This is the mean conductivity with them, taking the terms between branches as unchanged, beside that of an isotopically pure crystal.

| T (K) | Large crystal | L = 10 nm | L = 30 nm | L = 100 nm | L = 1,000 nm | No isotopes |
| --- | --- | --- | --- | --- | --- | --- |
| 100 | 1.29 | 0.724 | 0.961 | 1.14 | 1.27 | 1.33 |
| 300 | 0.594 | 0.480 | 0.538 | 0.572 | 0.591 | 0.599 |
| 600 | 0.375 | 0.338 | 0.358 | 0.369 | 0.374 | 0.376 |

#### Convergence

At 300 K, as means over directions in W/(m K):

| Run | Wave vectors | Range of the constants (Å) | As particles | Between branches | Total |
| --- | --- | --- | --- | --- | --- |
| Main | 490 | 6.67 | 0.427 | 0.166 | 0.594 |
| Coarser mesh | 200 | 6.67 | 0.378 | 0.187 | 0.565 |
| Coarser mesh and shorter range | 200 | 5.43 | 0.490 | 0.183 | 0.673 |

The bar below also uses the test against r²SCAN+rVV10 that was made for the thermal expansion, in which the potential's harmonic forces were 1.09 times DFT's, and its anharmonic ones 1.07 times.

The runs' differences give an error bar on the mean at 300 K. Where the finer mesh gives more, what a mesh misses is taken to go as its spacing. The particle part goes as the harmonic constants to the power 3.5, over the square of the cubic ones, and the coherence roughly as the root of the harmonic ones. Scaling each set to match DFT's forces gives the last two rows.

| Source | Arithmetic | Change (W/(m K)) |
| --- | --- | --- |
| Mesh, carried on to an endless one | (0.594 − 0.565)/(∛(490/200) − 1) | 0.083 |
| Range of the constants | 0.673 − 0.565 | 0.108 |
| The potential against DFT, in the particle part | 0.427 × (1.07²/1.09^3.5 − 1) | −0.065 |
| The potential against DFT, in the coherence | 0.166 × (1/√1.09 − 1) | −0.007 |

The root of the sum of their squares is 0.151 W/(m K).

A finite mesh misses the longest sound waves, and relaxation times treat collisions that keep the crystal momentum as if they resisted the flow. Both tend to make the value too low, and leaving out four-phonon scattering and defects makes it too high.

### The polymorph's values

At 300 K the mean is 0.59 ± 0.15 W/(m K). That bar is the mean's alone, and covers the mesh and the range of the third-order constants, and the potential's difference from DFT. It doesn't cover the harmonic supercell's size, four-phonon scattering, the shift of frequencies with temperature or defects, which may matter more.

At 300 K S128 conducts 0.808, 0.200 and 0.778 W/(m K) along its conventional axes a, b and c. Half of its particle part comes from mean free paths under 2.5 nm, and grains of 30 nm would bring the mean down to 0.538 W/(m K).

In S128 a shorter range for the third-order constants changes the value by 19%, so it isn't converged in that range. This is the lattice's part alone. If it is a metal, as in the DFT that relaxed it, the electrons carry heat too and scatter the phonons, and both are left out. For these phonons DFT's structure of S128 was relaxed afresh in PET-MAD, which changed it by 6.3% in volume and up to 0.42 Å in an atom's place. The phonons are those of the result, which can differ from the search's structure too. For Fr in S128 52% of the rms force isn't harmonic at 300 K, so that element's motion is rough from there. The values are for a perfect crystal, and assume that the phase survives at each temperature.



## Powder patterns and thermal motion of polymorph S128

DFT here is VASP in r²SCAN+rVV10.

The potential here is PET-MAD (pet-mad-s v1.6.0), an open one that learned r²SCAN and covers these elements. It has no spin–orbit coupling, and no bar covers that. Fr is given a mass of 223.02, and the heat and damage of radioactive decay are left out.

A powder pattern is how a laboratory would recognise the phase. The lines' places follow from the cell by Bragg's law, λ = 2d sin θ, and their strengths from the structure factor F = Σ f·exp(−2π² g·U·g)·exp(2πi g·r), summed over the atoms. Here g is the reciprocal vector of length 1/d, r an atom's place, U its tensor of mean square displacements, and f its scattering strength. For X-rays f starts at the atomic number and falls with sin θ/λ, and for neutrons it's a fixed length, which doesn't grow with the atomic number. Both come from standard tables for neutral, natural atoms. The wavelength is set to λ = 1.5406 Å (copper Kα₁) throughout.

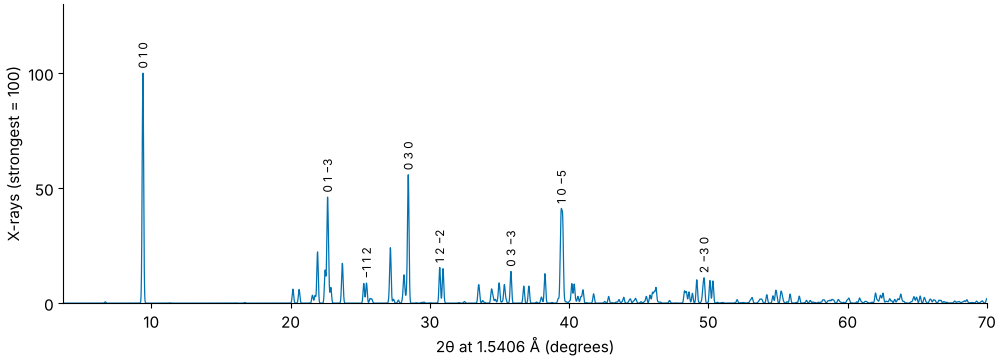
The calculated powder pattern of S128, for X-rays. Lines are given a full width of 0.12°, and some strong peaks are labelled, in the conventional cell of S128, by the reflection that adds the most at their top.

### Polymorph S128

DFT's static cell, in P1, has a = 4.533, b = 9.381 and c = 13.166 Å, with α = 89.9°, β = 89.9° and γ = 89.7°. The thermal strain comes from PET-MAD's phonons in twelve strained cells. To first order it is the elastic compliance times Σ E·γ/V, where E is a mode's energy with its zero-point part, γ its Grüneisen tensor and V the volume. At 300 K that gives 0.45%, 0.29% and 0.28% along a, b and c. The cell then has a = 4.554, b = 9.409 and c = 13.206 Å, with α = 87.7°, β = 89.9° and γ = 89.4°, which is 1.0% larger in volume. The fractional coordinates are left as DFT's.

#### Thermal motion

An atom of mass m has U = Σ E·e·e*/(m·ω²), averaged over the mesh's wave vectors and summed over the branches, where E is a mode's energy with its zero-point part and e the atom's part of its eigenvector. These come from PET-MAD's harmonic phonons, on a mesh of 18×8×6. A finite mesh misses a little of the longest waves' motion. At 300 K the distinct sites have the following, in Å², with B = 8π²U for the mean.

| Element and Wyckoff letter | x | y | z | Least U | Middle | Greatest | Mean U | B |
| --- | --- | --- | --- | --- | --- | --- | --- | --- |
| Pd a | 0.2666 | 0.4709 | 0.0422 | 0.0070 | 0.0071 | 0.0182 | 0.0108 | 0.85 |
| Pd a | 0.7677 | 0.4715 | 0.3414 | 0.0067 | 0.0072 | 0.0186 | 0.0108 | 0.85 |
| Pd a | 0.7659 | 0.4661 | 0.7419 | 0.0066 | 0.0074 | 0.0197 | 0.0112 | 0.89 |
| Pd a | 0.2672 | 0.5067 | 0.2418 | 0.0062 | 0.0063 | 0.0382 | 0.0169 | 1.33 |
| Pd a | 0.7656 | 0.5061 | 0.9417 | 0.0062 | 0.0062 | 0.0386 | 0.0170 | 1.34 |
| Pd a | 0.2652 | 0.5065 | 0.6414 | 0.0060 | 0.0065 | 0.0314 | 0.0146 | 1.16 |
| Pd a | 0.2652 | 0.5354 | 0.8412 | 0.0068 | 0.0071 | 0.0186 | 0.0108 | 0.85 |
| Pd a | 0.2657 | 0.5474 | 0.4405 | 0.0066 | 0.0075 | 0.0193 | 0.0112 | 0.88 |
| Pd a | 0.7658 | 0.5020 | 0.5402 | 0.0061 | 0.0065 | 0.0314 | 0.0147 | 1.16 |
| Pd a | 0.7662 | 0.5431 | 0.1417 | 0.0070 | 0.0071 | 0.0178 | 0.0106 | 0.84 |
| Fr a | 0.7671 | 0.2106 | 0.1517 | 0.0130 | 0.0186 | 0.0216 | 0.0177 | 1.40 |
| Fr a | 0.2655 | 0.2060 | 0.8335 | 0.0135 | 0.0241 | 0.0258 | 0.0211 | 1.67 |
| Fr a | 0.2691 | 0.2157 | 0.4854 | 0.0137 | 0.0221 | 0.0231 | 0.0197 | 1.55 |
| Fr a | 0.7660 | 0.8055 | 0.3503 | 0.0129 | 0.0237 | 0.0254 | 0.0207 | 1.63 |
| Fr a | 0.2663 | 0.8010 | 0.0324 | 0.0132 | 0.0189 | 0.0213 | 0.0178 | 1.41 |
| Fr a | 0.7635 | 0.7958 | 0.6983 | 0.0144 | 0.0223 | 0.0234 | 0.0200 | 1.58 |

| T (K) | Mean U of Pd | Mean U of Fr |
| --- | --- | --- |
| 0 | 0.0017 | 0.0017 |
| 100 | 0.0046 | 0.0067 |
| 200 | 0.0087 | 0.0131 |
| 300 | 0.0129 | 0.0195 |
| 400 | 0.0171 | 0.0260 |
| 600 | 0.0255 | 0.0389 |
| 900 | 0.0383 | 0.0584 |

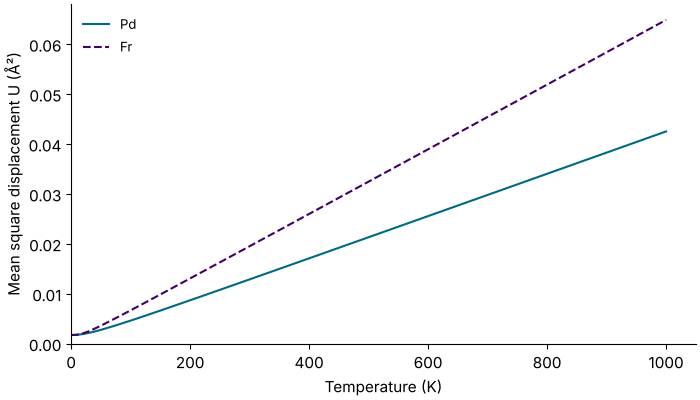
The harmonic mean square displacement along one direction in S128, averaged over directions and over each element's atoms. What remains at 0 K is zero-point motion.

#### The strongest X-ray line, worked through

For 0 1 0, d = 9.4009 Å, so 2θ = 9.40° and sin θ/λ = 0.0532 per Å. Each element's sum is over its atoms in the calculated cell of 16, and holds their phases and thermal factors.

| Element | f (electrons) | Sum, real part | Imaginary part |
| --- | --- | --- | --- |
| Pd | 45.13 | −9.782 | −0.342 |
| Fr | 85.13 | 1.667 | 0.060 |

Adding f times each sum gives |F| = 299.8 electrons. The line's strength is |F|² times the number of equivalent reflections, 2, times the Lorentz and polarisation factor (1 + cos²2θ)/(sin²θ·cos θ) = 294.9.

#### Lines

From 2θ = 3.1° to 70°, 120 distinct reflections reach 1% of the strongest for X-rays. Reflections that overlap are listed apart.

| h k l | d (Å) | 2θ (°) | Equivalents | X-ray F (electrons) | X-ray strength (strongest = 100) |
| --- | --- | --- | --- | --- | --- |
| 0 1 0 | 9.4009 | 9.40 | 2 | 299.8 | 100.0 |
| 0 0 3 | 4.3985 | 20.17 | 2 | 160.8 | 6.1 |
| 1 0 1 | 4.3069 | 20.61 | 2 | 118.6 | 3.2 |
| 1 0 −1 | 4.3022 | 20.63 | 2 | 114.5 | 2.9 |
| 1 1 0 | 4.1156 | 21.58 | 2 | 129.7 | 3.4 |
| 1 −1 0 | 4.0810 | 21.76 | 2 | 127.9 | 3.3 |
| 0 1 3 | 4.0480 | 21.94 | 2 | 335.8 | 22.3 |
| 1 1 1 | 3.9509 | 22.49 | 2 | 274.9 | 14.2 |
| 0 1 −3 | 3.9229 | 22.65 | 2 | 422.8 | 33.0 |
| −1 1 1 | 3.9167 | 22.68 | 2 | 269.1 | 13.3 |
| 1 1 −1 | 3.9073 | 22.74 | 2 | 192.2 | 6.8 |
| 1 −1 1 | 3.8812 | 22.90 | 2 | 193.0 | 6.7 |
| 1 0 2 | 3.7508 | 23.70 | 2 | 234.9 | 9.3 |
| 1 0 −2 | 3.7446 | 23.74 | 2 | 236.9 | 9.4 |
| 1 1 2 | 3.5229 | 25.26 | 2 | 240.9 | 8.5 |
| −1 1 2 | 3.4961 | 25.46 | 2 | 245.5 | 8.7 |
| 1 1 −2 | 3.4617 | 25.71 | 2 | 116.9 | 1.9 |
| 1 −1 2 | 3.4459 | 25.83 | 2 | 110.7 | 1.7 |
| 1 2 0 | 3.2883 | 27.10 | 2 | 113.7 | 1.6 |
| 0 2 3 | 3.2792 | 27.17 | 2 | 432.3 | 23.6 |
| 1 −2 0 | 3.2532 | 27.39 | 2 | 117.7 | 1.7 |
| 1 2 1 | 3.2133 | 27.74 | 2 | 105.5 | 1.3 |
| −1 2 1 | 3.1786 | 28.05 | 2 | 108.2 | 1.4 |
| 1 2 −1 | 3.1686 | 28.14 | 2 | 272.9 | 8.7 |
| 1 0 3 | 3.1664 | 28.16 | 2 | 143.9 | 2.4 |
| 1 0 −3 | 3.1608 | 28.21 | 2 | 142.5 | 2.4 |
| 0 2 −3 | 3.1481 | 28.33 | 2 | 151.0 | 2.6 |
| 1 −2 1 | 3.1390 | 28.41 | 2 | 279.5 | 9.0 |
| 0 3 0 | 3.1336 | 28.46 | 2 | 660.2 | 49.8 |
| 1 2 −2 | 2.9085 | 30.72 | 2 | 399.6 | 15.5 |
| 1 −2 2 | 2.8870 | 30.95 | 2 | 396.3 | 15.0 |
| 1 0 4 | 2.6737 | 33.49 | 2 | 234.3 | 4.4 |
| 1 0 −4 | 2.6692 | 33.55 | 2 | 227.5 | 4.2 |
| 0 3 3 | 2.6029 | 34.43 | 2 | 268.1 | 5.4 |
| 1 2 −3 | 2.5967 | 34.51 | 2 | 140.1 | 1.5 |
| 1 3 0 | 2.5945 | 34.54 | 2 | 141.6 | 1.5 |
| 1 −2 3 | 2.5824 | 34.71 | 2 | 141.1 | 1.5 |
| 1 −3 0 | 2.5686 | 34.90 | 2 | 139.3 | 1.4 |
| 1 3 1 | 2.5627 | 34.98 | 2 | 338.9 | 8.4 |
| −1 3 1 | 2.5368 | 35.35 | 2 | 332.7 | 7.9 |
| 1 3 −1 | 2.5291 | 35.46 | 2 | 150.6 | 1.6 |
| 1 −3 1 | 2.5061 | 35.80 | 2 | 150.6 | 1.6 |
| 0 3 −3 | 2.5043 | 35.83 | 2 | 422.8 | 12.4 |
| 1 3 2 | 2.4437 | 36.75 | 2 | 335.7 | 7.4 |
| −1 3 2 | 2.4203 | 37.12 | 2 | 339.6 | 7.4 |
| 1 2 4 | 2.3645 | 38.03 | 2 | 196.6 | 2.4 |
| 0 4 0 | 2.3502 | 38.27 | 2 | 427.7 | 11.0 |
| −1 2 4 | 2.3483 | 38.30 | 2 | 192.2 | 2.2 |
| 1 2 −4 | 2.2949 | 39.23 | 2 | 184.1 | 1.9 |
| 1 −2 4 | 2.2857 | 39.39 | 2 | 185.1 | 1.9 |
| 1 0 5 | 2.2851 | 39.40 | 2 | 628.8 | 22.3 |
| 1 0 −5 | 2.2816 | 39.46 | 2 | 633.1 | 22.5 |
| 2 0 0 | 2.2768 | 39.55 | 2 | 744.1 | 30.9 |
| 1 1 5 | 2.2415 | 40.20 | 2 | 394.7 | 8.4 |
| −1 1 5 | 2.2326 | 40.37 | 2 | 391.3 | 8.2 |
| 2 1 0 | 2.2183 | 40.64 | 2 | 237.4 | 3.0 |
| 2 −1 0 | 2.2074 | 40.85 | 2 | 226.9 | 2.7 |
| 0 0 6 | 2.1992 | 41.01 | 2 | 287.0 | 4.2 |
| 0 1 6 | 2.1611 | 41.76 | 2 | 286.7 | 4.1 |
| 0 4 3 | 2.1090 | 42.85 | 2 | 249.4 | 2.9 |
| 1 3 4 | 2.0748 | 43.59 | 2 | 184.7 | 1.5 |
| −1 3 4 | 2.0594 | 43.93 | 2 | 181.4 | 1.5 |
| 0 4 −3 | 2.0385 | 44.40 | 2 | 201.9 | 1.8 |
| 2 1 3 | 1.9898 | 45.55 | 2 | 268.9 | 2.9 |
| −2 1 3 | 1.9792 | 45.81 | 2 | 260.6 | 2.7 |
| 2 1 −3 | 1.9717 | 45.99 | 2 | 334.7 | 4.5 |
| 2 −1 3 | 1.9667 | 46.12 | 2 | 335.2 | 4.4 |
| 0 2 −6 | 1.9614 | 46.25 | 2 | 396.4 | 6.2 |
| 1 3 5 | 1.8832 | 48.29 | 2 | 370.0 | 4.9 |
| 0 5 0 | 1.8802 | 48.37 | 2 | 182.2 | 1.2 |
| 2 2 3 | 1.8780 | 48.43 | 2 | 344.4 | 4.2 |
| −1 3 5 | 1.8713 | 48.61 | 2 | 371.8 | 4.9 |
| −2 2 3 | 1.8625 | 48.86 | 2 | 349.6 | 4.2 |
| 2 3 0 | 1.8514 | 49.17 | 2 | 531.4 | 9.7 |
| 0 3 6 | 1.8358 | 49.62 | 2 | 416.1 | 5.8 |
| 2 −3 0 | 1.8326 | 49.71 | 2 | 533.7 | 9.5 |
| 1 3 −5 | 1.8187 | 50.12 | 2 | 548.5 | 9.9 |
| 1 −3 5 | 1.8115 | 50.33 | 2 | 544.7 | 9.6 |
| 0 5 3 | 1.7550 | 52.07 | 2 | 222.0 | 1.5 |
| 2 3 3 | 1.7223 | 53.14 | 2 | 223.6 | 1.4 |
| −2 3 3 | 1.7053 | 53.71 | 2 | 215.6 | 1.3 |
| 2 3 −3 | 1.6910 | 54.20 | 2 | 347.2 | 3.3 |
| 2 −3 3 | 1.6783 | 54.64 | 2 | 344.9 | 3.2 |
| 1 4 5 | 1.6728 | 54.84 | 2 | 407.8 | 4.4 |
| 1 5 −2 | 1.6707 | 54.91 | 2 | 319.0 | 2.7 |
| −1 4 5 | 1.6621 | 55.22 | 2 | 406.6 | 4.3 |
| 1 −5 2 | 1.6596 | 55.31 | 2 | 318.7 | 2.7 |
| 2 4 0 | 1.6441 | 55.88 | 2 | 360.0 | 3.3 |
| 2 −4 0 | 1.6266 | 56.53 | 2 | 349.0 | 3.0 |
| 1 4 −5 | 1.6131 | 57.05 | 2 | 210.2 | 1.1 |
| 1 −4 5 | 1.6059 | 57.33 | 2 | 205.8 | 1.0 |
| 2 0 6 | 1.5832 | 58.23 | 2 | 239.9 | 1.3 |
| 2 0 −6 | 1.5804 | 58.34 | 2 | 234.2 | 1.3 |
| 0 4 −6 | 1.5740 | 58.60 | 2 | 210.6 | 1.0 |
| 2 1 6 | 1.5707 | 58.73 | 2 | 236.7 | 1.3 |
| 1 5 4 | 1.5673 | 58.87 | 2 | 210.4 | 1.0 |
| −2 1 6 | 1.5642 | 59.01 | 2 | 237.9 | 1.3 |
| 1 1 8 | 1.5414 | 59.96 | 2 | 231.7 | 1.2 |
| −1 1 8 | 1.5379 | 60.12 | 2 | 232.8 | 1.2 |
| 1 1 −8 | 1.5208 | 60.86 | 2 | 224.9 | 1.1 |
| 1 −1 8 | 1.5207 | 60.87 | 2 | 221.1 | 1.0 |
| 0 6 3 | 1.4954 | 62.01 | 2 | 451.2 | 4.1 |
| 2 2 −6 | 1.4882 | 62.34 | 2 | 329.2 | 2.2 |
| 2 −2 6 | 1.4839 | 62.54 | 2 | 334.3 | 2.2 |
| 1 6 1 | 1.4837 | 62.56 | 2 | 313.6 | 2.0 |
| −1 6 1 | 1.4737 | 63.03 | 2 | 309.9 | 1.9 |
| 0 0 9 | 1.4662 | 63.39 | 2 | 243.9 | 1.1 |
| 1 −6 1 | 1.4614 | 63.62 | 2 | 229.0 | 1.0 |
| 0 6 −3 | 1.4573 | 63.82 | 2 | 342.9 | 2.2 |
| 1 6 −2 | 1.4381 | 64.78 | 2 | 316.1 | 1.8 |
| 2 3 6 | 1.4346 | 64.95 | 2 | 351.7 | 2.3 |
| 1 −6 2 | 1.4295 | 65.21 | 2 | 311.2 | 1.8 |
| −2 3 6 | 1.4237 | 65.51 | 2 | 349.3 | 2.2 |
| 0 2 9 | 1.4162 | 65.90 | 2 | 276.3 | 1.4 |
| 1 3 8 | 1.4144 | 65.99 | 2 | 257.8 | 1.2 |
| 3 2 −2 | 1.4111 | 66.17 | 2 | 276.3 | 1.3 |
| −1 3 8 | 1.4089 | 66.29 | 2 | 258.0 | 1.2 |
| 3 −2 2 | 1.4036 | 66.57 | 2 | 270.3 | 1.3 |
| 0 5 −6 | 1.4011 | 66.70 | 2 | 261.7 | 1.2 |
| 0 7 0 | 1.3430 | 70.00 | 2 | 351.8 | 1.9 |

### Limits

As a test, six supercells were drawn from the harmonic phonons' own distribution of displacements, with zero-point motion. This is the rms force that the harmonic constants miss in them, as a share of the whole, at the first of 100, 300 and 600 K where it passes 40%. A large share need not shift an element's mean frequency much.

| T (K) | All atoms of S128 | Pd | Fr |
| --- | --- | --- | --- |
| 300 | 28% | 24% | 52% |

Texture, absorption, anomalous scattering and diffuse scattering are left out. The peaks' angles have no error bar, since PET-MAD's relaxed structure is too far from DFT's for their lines to be compared. For these phonons DFT's structure of S128 was relaxed afresh in PET-MAD, which changed it by 6.3% in volume and up to 0.42 Å in an atom's place. Only the thermal motion and expansion come from the result, which can differ from the search's structure too. For Fr in S128 52% of the rms force isn't harmonic at 300 K, so that element's motion is rough from there. No neutron scattering length is tabulated for Fr in pymatgen, so there is no neutron pattern.

## Local structure and the atoms' vibrations of polymorph S128

The potential here is PET-MAD (pet-mad-s v1.6.0), an open one that learned r²SCAN and covers these elements. It has no spin–orbit coupling, and no bar covers that. Fr is given a mass of 223.02, and the heat and damage of radioactive decay are left out.

Total scattering and X-ray absorption fine structure see distances between atoms, blurred by vibration. Neighbours tend to move together, so the blur is less than their separate motions would give. For two atoms joined by the unit vector d, the mean square relative displacement is σ² = d·U₁·d + d·U₂·d − 2⟨(d·u₁)(d·u₂)⟩, where U is an atom's own mean square displacement and the last term is summed over all the phonons with their phases.

### Polymorph S128

The phonons are PET-MAD's, from a supercell of 128 atoms and a mesh of 18×8×6 wave vectors. Distances are those of its static structure, with no thermal expansion.

#### Near contacts

Each row is a set of contacts that symmetry makes equal, in the first shell of its two elements. Two elements are listed if their shortest distance is within 1.25 times the larger of their nearest-neighbour distances. A shell ends at the widest gap in their distances that begins within 1.35 times the shortest. σ² is in Å². The last column is the share of the two atoms' separate motion at 300 K that their moving together removes.

| Pair | Length (Å) | In the primitive cell | σ² at 20 K | σ² at 100 K | σ² at 200 K | σ² at 300 K | σ² at 450 K | σ² at 600 K | Correlation |
| --- | --- | --- | --- | --- | --- | --- | --- | --- | --- |
| Pd–Pd | 2.630 | 1 | 0.0017 | 0.0021 | 0.0032 | 0.0045 | 0.0065 | 0.0086 | 66% |
| Pd–Pd | 2.630 | 1 | 0.0017 | 0.0021 | 0.0033 | 0.0046 | 0.0067 | 0.0088 | 64% |
| Pd–Pd | 2.631 | 1 | 0.0017 | 0.0021 | 0.0033 | 0.0046 | 0.0068 | 0.0089 | 64% |
| Pd–Pd | 2.633 | 1 | 0.0017 | 0.0021 | 0.0032 | 0.0045 | 0.0066 | 0.0087 | 66% |
| Pd–Pd | 2.643 | 1 | 0.0018 | 0.0023 | 0.0035 | 0.0050 | 0.0073 | 0.0096 | 65% |
| Pd–Pd | 2.643 | 1 | 0.0018 | 0.0023 | 0.0035 | 0.0050 | 0.0073 | 0.0096 | 65% |
| Pd–Pd | 2.644 | 1 | 0.0018 | 0.0023 | 0.0035 | 0.0050 | 0.0073 | 0.0096 | 65% |
| Pd–Pd | 2.644 | 1 | 0.0018 | 0.0023 | 0.0035 | 0.0050 | 0.0073 | 0.0097 | 64% |
| Pd–Pd | 2.655 | 1 | 0.0018 | 0.0023 | 0.0036 | 0.0051 | 0.0075 | 0.0099 | 63% |
| Pd–Pd | 2.655 | 1 | 0.0018 | 0.0023 | 0.0036 | 0.0052 | 0.0075 | 0.0100 | 63% |
| Pd–Pd | 2.656 | 1 | 0.0018 | 0.0023 | 0.0037 | 0.0052 | 0.0076 | 0.0100 | 63% |
| Pd–Pd | 2.656 | 1 | 0.0018 | 0.0023 | 0.0037 | 0.0052 | 0.0076 | 0.0100 | 63% |
| Pd–Pd | 2.656 | 1 | 0.0018 | 0.0023 | 0.0037 | 0.0052 | 0.0076 | 0.0100 | 64% |
| Pd–Pd | 2.657 | 1 | 0.0018 | 0.0023 | 0.0037 | 0.0052 | 0.0076 | 0.0100 | 63% |
| Pd–Pd | 2.657 | 1 | 0.0018 | 0.0023 | 0.0037 | 0.0052 | 0.0076 | 0.0100 | 64% |
| Pd–Pd | 2.657 | 1 | 0.0018 | 0.0023 | 0.0037 | 0.0052 | 0.0076 | 0.0100 | 63% |
| Pd–Pd | 2.669 | 1 | 0.0019 | 0.0024 | 0.0038 | 0.0054 | 0.0079 | 0.0104 | 60% |
| Pd–Pd | 2.670 | 1 | 0.0019 | 0.0024 | 0.0038 | 0.0054 | 0.0079 | 0.0104 | 61% |
| Pd–Pd | 2.682 | 1 | 0.0019 | 0.0025 | 0.0040 | 0.0057 | 0.0084 | 0.0111 | 62% |
| Pd–Pd | 2.684 | 1 | 0.0019 | 0.0025 | 0.0040 | 0.0058 | 0.0084 | 0.0112 | 62% |
| Pd–Pd | 2.687 | 1 | 0.0020 | 0.0026 | 0.0041 | 0.0059 | 0.0086 | 0.0114 | 61% |
| Pd–Pd | 2.689 | 1 | 0.0020 | 0.0026 | 0.0042 | 0.0059 | 0.0087 | 0.0115 | 62% |
| Pd–Pd | 2.720 | 1 | 0.0021 | 0.0028 | 0.0046 | 0.0066 | 0.0097 | 0.0128 | 56% |
| Pd–Pd | 2.721 | 1 | 0.0021 | 0.0028 | 0.0046 | 0.0066 | 0.0097 | 0.0129 | 56% |
| Pd–Pd | 2.736 | 1 | 0.0022 | 0.0030 | 0.0049 | 0.0071 | 0.0105 | 0.0138 | 56% |
| Pd–Pd | 2.737 | 1 | 0.0022 | 0.0030 | 0.0049 | 0.0071 | 0.0104 | 0.0138 | 56% |
| Pd–Pd | 2.744 | 2 | 0.0022 | 0.0031 | 0.0051 | 0.0074 | 0.0108 | 0.0143 | 55% |
| Pd–Pd | 2.746 | 1 | 0.0022 | 0.0031 | 0.0052 | 0.0075 | 0.0110 | 0.0146 | 54% |
| Pd–Pd | 2.749 | 1 | 0.0022 | 0.0031 | 0.0052 | 0.0075 | 0.0111 | 0.0147 | 54% |
| Fr–Pd | 3.255 | 1 | 0.0025 | 0.0044 | 0.0080 | 0.0118 | 0.0175 | 0.0233 | 64% |
| Fr–Pd | 3.264 | 1 | 0.0025 | 0.0045 | 0.0082 | 0.0120 | 0.0179 | 0.0237 | 63% |
| Fr–Pd | 3.265 | 1 | 0.0025 | 0.0043 | 0.0078 | 0.0115 | 0.0171 | 0.0227 | 63% |
| Fr–Pd | 3.273 | 1 | 0.0025 | 0.0044 | 0.0080 | 0.0117 | 0.0175 | 0.0232 | 63% |
| Fr–Pd | 3.287 | 1 | 0.0026 | 0.0047 | 0.0086 | 0.0127 | 0.0188 | 0.0251 | 65% |
| Fr–Pd | 3.289 | 1 | 0.0026 | 0.0047 | 0.0085 | 0.0126 | 0.0187 | 0.0248 | 65% |
| Fr–Pd | 3.471 | 1 | 0.0032 | 0.0072 | 0.0136 | 0.0202 | 0.0302 | 0.0402 | 45% |
| Fr–Pd | 3.499 | 1 | 0.0033 | 0.0075 | 0.0142 | 0.0211 | 0.0315 | 0.0420 | 44% |
| Fr–Pd | 3.518 | 1 | 0.0030 | 0.0068 | 0.0129 | 0.0191 | 0.0285 | 0.0379 | 37% |
| Fr–Pd | 3.521 | 1 | 0.0030 | 0.0069 | 0.0131 | 0.0194 | 0.0289 | 0.0385 | 38% |
| Fr–Pd | 3.530 | 1 | 0.0031 | 0.0071 | 0.0133 | 0.0198 | 0.0295 | 0.0393 | 38% |
| Fr–Pd | 3.537 | 1 | 0.0031 | 0.0070 | 0.0133 | 0.0197 | 0.0293 | 0.0390 | 37% |
| Fr–Pd | 3.555 | 1 | 0.0030 | 0.0069 | 0.0130 | 0.0193 | 0.0288 | 0.0383 | 35% |
| Fr–Pd | 3.571 | 1 | 0.0030 | 0.0070 | 0.0131 | 0.0194 | 0.0290 | 0.0386 | 35% |
| Fr–Pd | 3.588 | 1 | 0.0034 | 0.0080 | 0.0152 | 0.0226 | 0.0338 | 0.0450 | 40% |
| Fr–Pd | 3.593 | 1 | 0.0034 | 0.0081 | 0.0155 | 0.0230 | 0.0343 | 0.0457 | 40% |
| Fr–Pd | 3.609 | 1 | 0.0034 | 0.0082 | 0.0156 | 0.0232 | 0.0347 | 0.0462 | 40% |
| Fr–Pd | 3.621 | 1 | 0.0034 | 0.0082 | 0.0157 | 0.0233 | 0.0347 | 0.0462 | 40% |
| Fr–Pd | 3.634 | 1 | 0.0030 | 0.0069 | 0.0130 | 0.0193 | 0.0287 | 0.0382 | 33% |
| Fr–Pd | 3.634 | 1 | 0.0030 | 0.0069 | 0.0129 | 0.0192 | 0.0286 | 0.0381 | 33% |
| Fr–Pd | 3.644 | 1 | 0.0030 | 0.0069 | 0.0131 | 0.0194 | 0.0289 | 0.0385 | 33% |
| Fr–Pd | 3.651 | 1 | 0.0030 | 0.0070 | 0.0131 | 0.0194 | 0.0290 | 0.0386 | 33% |
| Fr–Pd | 3.799 | 1 | 0.0034 | 0.0084 | 0.0160 | 0.0238 | 0.0355 | 0.0473 | 28% |
| Fr–Pd | 3.803 | 1 | 0.0033 | 0.0083 | 0.0158 | 0.0235 | 0.0351 | 0.0467 | 28% |
| Fr–Pd | 3.810 | 1 | 0.0034 | 0.0084 | 0.0161 | 0.0239 | 0.0357 | 0.0475 | 29% |
| Fr–Pd | 3.811 | 1 | 0.0034 | 0.0084 | 0.0161 | 0.0238 | 0.0356 | 0.0474 | 28% |
| Fr–Pd | 3.820 | 1 | 0.0035 | 0.0092 | 0.0175 | 0.0261 | 0.0390 | 0.0519 | 26% |
| Fr–Pd | 3.826 | 1 | 0.0035 | 0.0090 | 0.0171 | 0.0255 | 0.0380 | 0.0507 | 27% |
| Fr–Pd | 3.864 | 1 | 0.0034 | 0.0084 | 0.0161 | 0.0238 | 0.0356 | 0.0474 | 34% |
| Fr–Pd | 3.876 | 1 | 0.0038 | 0.0099 | 0.0191 | 0.0284 | 0.0424 | 0.0565 | 31% |
| Fr–Pd | 3.877 | 1 | 0.0038 | 0.0099 | 0.0190 | 0.0282 | 0.0422 | 0.0562 | 31% |
| Fr–Pd | 3.885 | 1 | 0.0038 | 0.0099 | 0.0191 | 0.0284 | 0.0424 | 0.0565 | 30% |
| Fr–Pd | 3.889 | 1 | 0.0034 | 0.0084 | 0.0161 | 0.0239 | 0.0357 | 0.0475 | 33% |
| Fr–Pd | 3.893 | 1 | 0.0038 | 0.0098 | 0.0187 | 0.0279 | 0.0417 | 0.0555 | 32% |
| Fr–Pd | 3.936 | 1 | 0.0038 | 0.0100 | 0.0192 | 0.0286 | 0.0427 | 0.0569 | 26% |
| Fr–Pd | 3.936 | 1 | 0.0038 | 0.0099 | 0.0189 | 0.0281 | 0.0421 | 0.0560 | 27% |
| Fr–Pd | 3.976 | 1 | 0.0040 | 0.0107 | 0.0205 | 0.0305 | 0.0457 | 0.0608 | 29% |
| Fr–Pd | 3.979 | 1 | 0.0040 | 0.0109 | 0.0210 | 0.0312 | 0.0466 | 0.0621 | 28% |
| Fr–Pd | 3.987 | 1 | 0.0040 | 0.0110 | 0.0211 | 0.0315 | 0.0471 | 0.0627 | 28% |
| Fr–Pd | 3.992 | 1 | 0.0039 | 0.0106 | 0.0203 | 0.0303 | 0.0452 | 0.0602 | 30% |
| Fr–Pd | 4.187 | 1 | 0.0043 | 0.0124 | 0.0241 | 0.0359 | 0.0537 | 0.0715 | 17% |
| Fr–Pd | 4.196 | 1 | 0.0043 | 0.0123 | 0.0238 | 0.0354 | 0.0530 | 0.0706 | 18% |

Where a shell is narrow, a measurement sees its thermal σ² and the static variance of its lengths added together. By kind, and split at any gap of over 0.2 Å, these are:

| Pair | Contacts in the primitive cell | Mean length (Å) | Static variance (Å²) | Thermal σ² at 20 K (Å²) | At 300 K | Range of lengths (Å) | Range of σ² at 300 K |
| --- | --- | --- | --- | --- | --- | --- | --- |
| Pd–Pd | 30 | 2.677 | 0.0016 | 0.0019 | 0.0057 | 2.630 to 2.749 | 0.0045 to 0.0075 |
| Fr–Pd | 42 | 3.694 | 0.0617 | 0.0033 | 0.0228 | 3.255 to 4.196 | 0.0115 to 0.0359 |

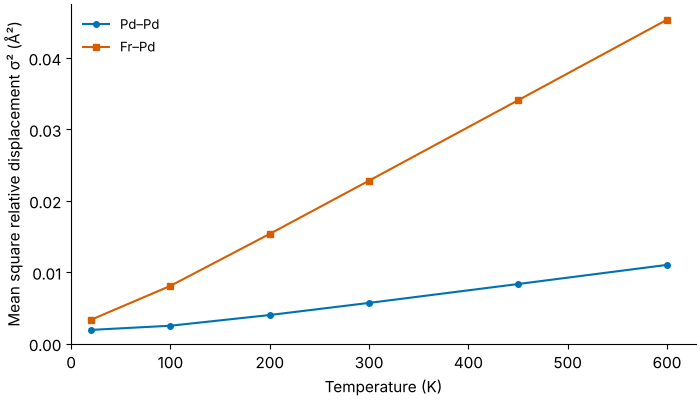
The mean σ² of each kind of near contact in S128. A stiff bond has a small value that rises slowly.

#### Pair distribution

Every pair within 13.5 Å adds a Gaussian of variance σ² at its distance. With ρᵢⱼ(r) the pairs of two elements per Å and per atom, each counted from both of its atoms, ρ the atoms per Å³ and w an element's weight, G(r) = Σ wᵢ·wⱼ·ρᵢⱼ(r)/(⟨w⟩²·r) − 4πr·ρ. Here ρ = 1/37.212. For X-rays w is taken as the atomic number. At 300 K, in 1/Å²:

| r (Å) | X-rays |
| --- | --- |
| 1.20 | −0.41 |
| 1.30 | −0.44 |
| 1.40 | −0.47 |
| 1.50 | −0.51 |
| 1.60 | −0.54 |
| 1.70 | −0.57 |
| 1.80 | −0.61 |
| 1.90 | −0.64 |
| 2.00 | −0.68 |
| 2.10 | −0.71 |
| 2.20 | −0.74 |
| 2.30 | −0.78 |
| 2.40 | −0.80 |
| 2.50 | −0.47 |
| 2.60 | 1.85 |
| 2.70 | 2.52 |
| 2.80 | 0.22 |
| 2.90 | −0.81 |
| 3.00 | −0.96 |
| 3.10 | −0.76 |
| 3.20 | −0.26 |
| 3.30 | 0.08 |
| 3.40 | 0.17 |
| 3.50 | 0.46 |
| 3.60 | 0.71 |
| 3.70 | 0.68 |
| 3.80 | 0.51 |
| 3.90 | 0.25 |
| 4.00 | −0.16 |
| 4.10 | −0.59 |
| 4.20 | −0.83 |
| 4.30 | −0.76 |
| 4.40 | −0.05 |
| 4.50 | 1.45 |
| 4.60 | 1.82 |
| 4.70 | 1.05 |
| 4.80 | 0.71 |
| 4.90 | 0.35 |
| 5.00 | −0.31 |
| 5.10 | −0.64 |
| 5.20 | 0.01 |
| 5.30 | 0.36 |
| 5.40 | −0.22 |
| 5.50 | −0.11 |
| 5.60 | 0.34 |
| 5.70 | 0.40 |
| 5.80 | 0.14 |
| 5.90 | −0.16 |
| 6.00 | −0.43 |
| 6.10 | −0.58 |
| 6.20 | −0.53 |
| 6.30 | −0.37 |
| 6.40 | −0.38 |
| 6.50 | −0.66 |
| 6.60 | −1.03 |
| 6.70 | −1.25 |
| 6.80 | −0.82 |
| 6.90 | 0.51 |
| 7.00 | 0.77 |
| 7.10 | −0.33 |
| 7.20 | −0.67 |
| 7.30 | −0.36 |
| 7.40 | −0.10 |
| 7.50 | −0.01 |
| 7.60 | 0.12 |
| 7.70 | 0.57 |
| 7.80 | 1.48 |
| 7.90 | 1.92 |
| 8.00 | 1.22 |

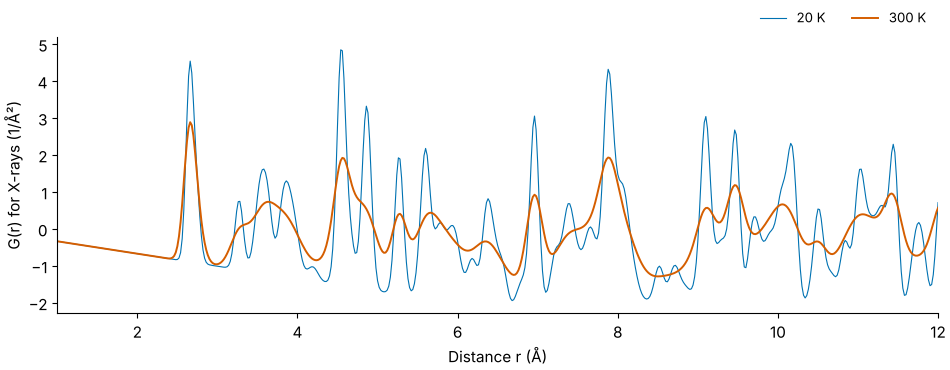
The reduced pair distribution function of S128 at 20 and 300 K, weighted for X-rays. The peaks' widths come from harmonic vibration alone, with no instrument's blur.

#### Kinetic energies and isotopes

An atom's kinetic energy K is half of its share of every mode's energy, and its mean force constant is its mass times its mean square angular frequency. K exceeds the classical 3kT/2 by an amount that, when hot, goes as the force constant over the mass, so among one element's sites the stiffest draws the heavy isotopes most. Modes too soft to count elsewhere are given their classical energy here. For a nominal isotope one unit heavier than the element's mean mass m, whether or not it has one, ln β = (K/kT − 3/2)/(m + 1), to first order in the mass. For the first site below at 300 K that is (40.116/25.852 − 1.5)/(106.42 + 1) = 0.48×10⁻³. Between two phases at equilibrium the difference of their 1000 ln β is the vibrational part of the fractionation, per thousand. In the heaviest elements the nucleus's size matters more.

| Element | Atoms | Nearest neighbour (Å) | K at 20 K (meV) | K at 300 K | K at 600 K | Force constant (N/m) | 1000 ln β at 300 K | At 600 K |
| --- | --- | --- | --- | --- | --- | --- | --- | --- |
| Pd | 1 | 2.656 | 11.714 | 40.116 | 78.231 | 114 | 0.48 | 0.12 |
| Pd | 1 | 2.630 | 11.939 | 40.182 | 78.264 | 120 | 0.51 | 0.13 |
| Pd | 1 | 2.655 | 11.696 | 40.111 | 78.228 | 114 | 0.48 | 0.12 |
| Pd | 1 | 2.643 | 11.967 | 40.342 | 78.347 | 134 | 0.56 | 0.14 |
| Pd | 1 | 2.643 | 11.974 | 40.345 | 78.348 | 134 | 0.56 | 0.14 |
| Pd | 1 | 2.630 | 12.126 | 40.337 | 78.344 | 133 | 0.56 | 0.14 |
| Pd | 1 | 2.633 | 11.958 | 40.184 | 78.265 | 120 | 0.51 | 0.13 |
| Pd | 1 | 2.655 | 11.604 | 40.087 | 78.216 | 112 | 0.47 | 0.12 |
| Pd | 1 | 2.630 | 12.077 | 40.326 | 78.338 | 132 | 0.56 | 0.14 |
| Pd | 1 | 2.656 | 11.744 | 40.120 | 78.232 | 114 | 0.48 | 0.12 |
| Fr | 1 | 3.265 | 5.351 | 39.026 | 77.680 | 44 | 0.04 | 0.01 |
| Fr | 1 | 3.255 | 5.008 | 38.993 | 77.664 | 38 | 0.04 | 0.01 |
| Fr | 1 | 3.289 | 5.151 | 39.007 | 77.671 | 41 | 0.04 | 0.01 |
| Fr | 1 | 3.264 | 5.081 | 39.001 | 77.668 | 40 | 0.04 | 0.01 |
| Fr | 1 | 3.273 | 5.319 | 39.022 | 77.678 | 43 | 0.04 | 0.01 |
| Fr | 1 | 3.287 | 5.083 | 38.999 | 77.666 | 39 | 0.04 | 0.01 |

### Limits

As a test, six supercells were drawn from the harmonic phonons' own distribution of displacements, with zero-point motion. This is the rms force that the harmonic constants miss in them, as a share of the whole, at the first of 100, 300 and 600 K where it passes 40%. A large share need not shift an element's mean frequency much.

| T (K) | All atoms of S128 | Pd | Fr |
| --- | --- | --- | --- |
| 300 | 28% | 24% | 52% |

The motion is harmonic, so the peaks are symmetric. These values have no error bar of their own. For these phonons DFT's structure of S128 was relaxed afresh in PET-MAD, which changed it by 6.3% in volume and up to 0.42 Å in an atom's place. The phonons are those of the result, which can differ from the search's structure too. For Fr in S128 52% of the rms force isn't harmonic at 300 K, so that element's motion is rough from there. No neutron scattering length is tabulated for Fr in pymatgen, so no G(r) is given for neutrons.

## Optical properties of Fr3Pd5 in polymorph S128

It is one ordered structure, in space group P1.

#### Set-up

The cell has 16 atoms, and these vectors in Å, which fix the axes x, y and z and all fractional coordinates: a₁ = (4.5334, -0.0055, 0.0061); a₂ = (-0.0404, 9.3805, -0.0050); a₃ = (-0.0014, -0.0208, 13.1665). The ground state is that of r²SCAN+rVV10 in VASP, at 600 eV on a 7×4×3 mesh, with 234 valence electrons.

```
       N       E                     dE             d eps       ncg     rms          rms(c)
DAV:   1    -0.581919417914E+03   -0.58192E+03   -0.41315E+00 15040   0.134E+01    0.248E+00
DAV:   2    -0.581949974331E+03   -0.30556E-01   -0.14817E+00 19704   0.128E+01    0.355E+00
DAV:   3    -0.581852435599E+03    0.97539E-01   -0.56117E-01 20456   0.717E+00    0.225E+00
DAV:   4    -0.581853045556E+03   -0.60996E-03   -0.87605E-02 18852   0.260E+00    0.186E+00
DAV:   5    -0.581850567295E+03    0.24783E-02   -0.52623E-02 18696   0.245E+00    0.790E-01
DAV:   6    -0.581844534179E+03    0.60331E-02   -0.41532E-02 18416   0.283E+00    0.280E-01
DAV:   7    -0.581844483984E+03    0.50195E-04   -0.10449E-02 19936   0.987E-01    0.168E-01
DAV:   8    -0.581844535797E+03   -0.51813E-04   -0.24073E-03 19816   0.500E-01    0.117E-01
DAV:   9    -0.581844547577E+03   -0.11780E-04   -0.62874E-04 19264   0.256E-01    0.571E-02
DAV:  10    -0.581844561995E+03   -0.14418E-04   -0.21219E-04 19056   0.165E-01    0.277E-02
DAV:  11    -0.581844566662E+03   -0.46670E-05   -0.49963E-05 14552   0.837E-02    0.175E-02
DAV:  12    -0.581844570673E+03   -0.40107E-05   -0.10250E-05  7688   0.296E-02
   1 F= -.58184457E+03 E0= -.58182052E+03  d E =-.481075E-01
```

Its density was then held while many empty bands were found on other meshes. ε₂ is the sum of the squared dipoles of all the vertical transitions at each energy, broadened by Gaussians of 0.2 eV, and ε₁ follows from it by the Kramers–Kronig relation. This treats electrons and holes as independent, so it has no excitons, no local fields and no transitions that need a phonon. These are the optical run's main settings.

```
ENCUT = 600
NBANDS = 283
ISMEAR = 0
SIGMA = 0.2
METAGGA = R2SCAN
LUSE_VDW = True
BPARAM = 11.95
CPARAM = 0.0093
ICHARG = 11
LOPTICS = True
OMEGAMAX = 120
NEDOS = 12001
CSHIFT = 0.01
```

#### Convergence

Bands cross the Fermi level, so there is no gap, and the free electrons screen light with a plasma energy ωp, which their velocities at the Fermi level set. The run has no spin. Magnetic order or a larger cell, which it doesn't allow, could open a gap. A run is complete up to its top band's lowest level, measured from the Fermi level, and VASP rounds the number of bands up to suit its processors.

On the 7×3×3 mesh VASP gives this tensor of ωp², in eV²:

```
 plasma frequency squared (from intraband transitions)
       6.946      -0.030      -0.029
      -0.030       1.769      -0.066
      -0.029      -0.066      28.882
```

On the 7×4×3 mesh VASP gives this tensor of ωp², in eV²:

```
 plasma frequency squared (from intraband transitions)
       6.623      -0.012      -0.035
      -0.012       1.855      -0.085
      -0.035      -0.085      27.788
```

On the 8×4×3 mesh VASP gives this tensor of ωp², in eV²:

```
 plasma frequency squared (from intraband transitions)
       9.560      -0.031      -0.034
      -0.031       2.243      -0.082
      -0.034      -0.082      25.832
```

| Mesh | Distinct points | Bands | Complete to (eV) | ωp² along x (eV²) | Along y | Along z |
| --- | --- | --- | --- | --- | --- | --- |
| 7×3×3 | 32 | 288 | 20.27 | 6.95 | 1.77 | 28.88 |
| 7×4×3 | 43 | 288 | 20.31 | 6.62 | 1.85 | 27.79 |
| 8×4×3 | 50 | 288 | 20.19 | 9.56 | 2.24 | 25.83 |

A metal's sums are rough, so the meshes are averaged. The free electrons add −ωp² / (ω (ω + iγ)) to the tensor, with an assumed damping γ of 0.1 eV. VASP's mean ωp² is 12.389 eV², whose root is 3.52 eV.

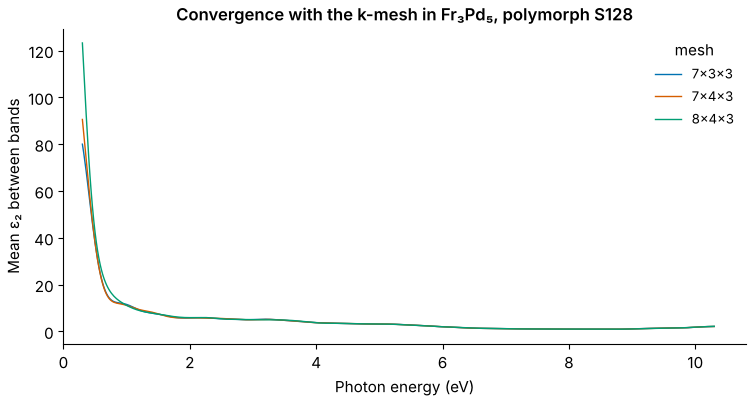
The mean ε₂ of transitions between bands on each k-mesh, as calculated, with no shift and no further smoothing.

#### The spectrum

 These are rows of VASP's imaginary part, every 0.1 eV and then every 0.5, on the 8×4×3 mesh, which has only the transitions between bands.

```
  frequency dependent IMAGINARY DIELECTRIC FUNCTION (independent particle, no local field effects) density-density
     E(ev)      X         Y         Z
    0.100000  186.080285    7.247039  182.084969
    0.200000  240.174005    9.379662  231.154469
    0.300000  188.909731    7.921905  172.984027
    0.400000  118.066893    6.853379   98.595924
    0.500000   68.940676    6.827008   51.472755
    0.600000   42.407417    6.267534   30.622209
    0.700000   28.398595    5.209638   23.094347
    0.800000   20.964225    4.702253   19.397657
    0.900000   17.549000    4.436687   16.276003
    1.000000   15.799302    3.836003   13.770317
    1.100000   14.136396    3.334724   12.113912
    1.200000   12.374474    3.379630   11.044093
    1.300000   10.783621    3.811955   10.300212
    1.400000    9.533060    4.299939    9.667349
    1.500000    8.728226    4.609346    8.872818
    1.600000    8.269105    4.686689    7.888862
    1.700000    7.900333    4.686043    6.973751
    1.800000    7.441451    4.806656    6.294731
    1.900000    6.858455    5.144665    5.890716
    2.000000    6.289711    5.602426    5.814829
    2.100000    5.892029    5.993807    5.942091
    2.200000    5.626326    6.308037    5.957110
    2.300000    5.328003    6.580605    5.683294
    2.400000    4.960177    6.713692    5.203084
    2.500000    4.664184    6.728667    4.714942
    2.600000    4.517224    6.789492    4.355136
    2.700000    4.438246    6.912210    4.126852
    2.800000    4.319378    6.992105    3.990587
    2.900000    4.111817    7.047209    3.910526
    3.000000    3.870144    7.198289    3.835018
    3.100000    3.697679    7.459456    3.732659
    3.200000    3.638191    7.687922    3.624546
    3.300000    3.669136    7.709142    3.568151
    3.400000    3.745873    7.467196    3.600277
    3.500000    3.799348    7.077448    3.681252
    3.600000    3.760518    6.690628    3.706189
    3.700000    3.622593    6.319169    3.595071
    3.800000    3.425165    5.899925    3.375776
    3.900000    3.202904    5.469895    3.153923
    4.000000    2.983428    5.147919    2.997077
    4.100000    2.791334    5.022752    2.876032
    4.200000    2.635921    5.096890    2.742651
    4.300000    2.511943    5.276329    2.612540
    4.400000    2.407092    5.416949    2.521980
    4.500000    2.311943    5.418822    2.456479
    4.600000    2.226518    5.336987    2.378413
    4.700000    2.153778    5.325704    2.278613
    4.800000    2.082159    5.433533    2.171906
    4.900000    1.987645    5.584756    2.080532
    5.000000    1.874960    5.708807    2.003719
    5.100000    1.774943    5.760496    1.915873
    5.200000    1.695511    5.710775    1.816468
    5.300000    1.620592    5.569034    1.718894
    5.400000    1.544896    5.363459    1.617498
    5.500000    1.482331    5.137847    1.509638
    5.600000    1.436141    4.919120    1.398075
    5.700000    1.383120    4.673900    1.282620
    5.800000    1.305143    4.386853    1.176957
    5.900000    1.217087    4.095185    1.096324
    6.000000    1.149465    3.818928    1.039517
    6.100000    1.110851    3.546751    1.002700
    6.200000    1.078313    3.255122    0.979214
    6.300000    1.031698    2.925717    0.954257
    6.400000    0.982641    2.600455    0.925101
    6.500000    0.952491    2.361775    0.901305
    6.600000    0.940715    2.218590    0.883457
    6.700000    0.929544    2.092933    0.861354
    6.800000    0.909895    1.933563    0.828936
    6.900000    0.888822    1.775519    0.799231
    7.000000    0.869733    1.670788    0.793120
    7.100000    0.847586    1.622034    0.810676
    7.200000    0.824508    1.601436    0.832966
    7.300000    0.805812    1.590430    0.845958
    7.400000    0.791400    1.582549    0.845198
    7.500000    0.785643    1.565151    0.833902
    7.600000    0.794179    1.520587    0.823937
    7.700000    0.811001    1.451559    0.821557
    7.800000    0.826301    1.387148    0.821763
    7.900000    0.835516    1.347866    0.822758
    8.000000    0.837357    1.317109    0.826972
    8.100000    0.837031    1.269959    0.835787
    8.200000    0.841932    1.217544    0.851183
    8.300000    0.847098    1.183851    0.869322
    8.400000    0.840962    1.162084    0.879678
    8.500000    0.827341    1.129302    0.878257
    8.600000    0.826520    1.082075    0.875575
    8.700000    0.856703    1.039558    0.888103
    8.800000    0.917015    1.021202    0.925140
    8.900000    0.990544    1.029975    0.987055
    9.000000    1.070169    1.057379    1.066193
    9.100000    1.158882    1.092938    1.150194
    9.200000    1.248260    1.131608    1.234877
    9.300000    1.327396    1.177989    1.319651
    9.400000    1.391670    1.236178    1.391400
    9.500000    1.439992    1.304007    1.437136
    9.600000    1.478982    1.371263    1.463393
    9.700000    1.531423    1.419483    1.499495
    9.800000    1.640728    1.441138    1.589711
    9.900000    1.825334    1.458202    1.749542
   10.000000    2.044606    1.502807    1.928782
   10.100000    2.244082    1.579702    2.075922
   10.200000    2.394504    1.659047    2.206478
   10.300000    2.486596    1.708963    2.345337
   10.500000    2.492206    1.761057    2.535324
   11.000000    2.403214    2.042121    2.271926
   11.500000    2.662856    2.469835    2.681505
   12.000000    2.743654    1.985933    2.305669
   12.500000    2.548469    2.025850    2.485524
   13.000000    2.239649    2.028343    2.369524
   13.500000    1.993364    1.967824    1.927167
   14.000000    1.698506    1.545287    1.613095
   14.500000    1.407954    1.150004    1.391904
   15.000000    1.166939    1.226840    1.430113
   15.500000    1.230957    1.252168    1.436319
   16.000000    1.453238    1.309603    1.634301
   16.500000    1.416338    1.337825    1.628526
   17.000000    1.229789    1.354455    1.422195
   17.500000    1.156131    1.234695    1.291457
   18.000000    1.569414    1.094702    1.193141
   18.500000    1.242339    0.938304    1.108440
   19.000000    0.938707    0.892888    1.040959
   19.500000    0.925465    0.854007    0.982881
   20.000000    1.109208    0.893429    0.887360
```

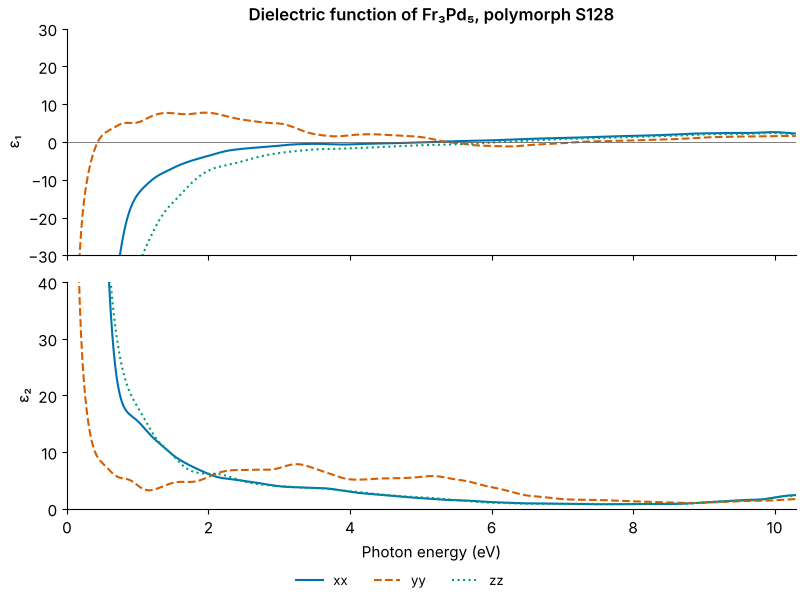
The real (top) and imaginary (bottom) diagonal parts of the dielectric tensor from independent transitions in r²SCAN+rVV10, with the free electrons' term. It is drawn from 0.1 eV, with the scales cut.

The table gives the tensor that results, in the axes above, each value as a mean over 0.02 eV. The complex index is n + ik = √ε, the absorption coefficient is α = 4πk/λ, and the reflectance face on is |(√ε − 1)/(√ε + 1)|². In the table n, k and α are those of the mean of the tensor's diagonal, and R is the mean over its three principal polarisations.

| Energy (eV) | ε₁ xx | ε₁ yy | ε₁ zz | ε₂ xx | ε₂ yy | ε₂ zz | n | k | α (1/µm) | R (%) |
| --- | --- | --- | --- | --- | --- | --- | --- | --- | --- | --- |
| 0.2 | -51.35 | -23.84 | -481.12 | 226.24 | 30.52 | 471.16 | 7.744 | 15.666 | 31.76 | 85.0 |
| 0.3 | -50.50 | -8.53 | -293.89 | 170.12 | 15.36 | 232.24 | 5.685 | 12.246 | 37.24 | 79.9 |
| 0.4 | -68.00 | -1.52 | -200.87 | 119.93 | 9.93 | 120.87 | 4.049 | 10.321 | 41.84 | 74.4 |
| 0.5 | -68.73 | 1.79 | -137.79 | 71.62 | 8.07 | 67.26 | 2.807 | 8.725 | 44.22 | 71.1 |
| 0.6 | -53.82 | 3.12 | -96.64 | 38.80 | 6.81 | 42.78 | 2.020 | 7.293 | 44.35 | 69.4 |
| 0.7 | -36.61 | 4.19 | -70.53 | 23.43 | 5.73 | 30.61 | 1.638 | 6.083 | 43.16 | 67.3 |
| 0.8 | -24.43 | 4.97 | -53.18 | 18.12 | 5.35 | 23.89 | 1.531 | 5.154 | 41.79 | 65.1 |
| 0.9 | -17.48 | 5.03 | -41.41 | 16.49 | 4.99 | 20.21 | 1.541 | 4.509 | 41.13 | 62.3 |
| 1.0 | -13.88 | 5.17 | -33.70 | 15.47 | 4.11 | 17.91 | 1.538 | 4.063 | 41.18 | 59.6 |
| 1.1 | -11.76 | 5.93 | -28.53 | 14.12 | 3.37 | 15.75 | 1.497 | 3.701 | 41.26 | 58.1 |
| 1.2 | -10.07 | 6.86 | -24.42 | 12.75 | 3.29 | 13.54 | 1.463 | 3.370 | 40.98 | 57.5 |
| 1.3 | -8.78 | 7.46 | -20.85 | 11.61 | 3.67 | 11.79 | 1.462 | 3.086 | 40.66 | 56.9 |
| 1.4 | -7.81 | 7.69 | -18.05 | 10.50 | 4.16 | 10.57 | 1.468 | 2.866 | 40.66 | 56.2 |
| 1.5 | -6.89 | 7.61 | -15.96 | 9.45 | 4.57 | 9.38 | 1.454 | 2.682 | 40.78 | 55.5 |
| 1.6 | -6.04 | 7.41 | -14.03 | 8.60 | 4.75 | 8.08 | 1.427 | 2.502 | 40.57 | 54.6 |
| 1.7 | -5.33 | 7.35 | -12.02 | 7.89 | 4.73 | 7.04 | 1.417 | 2.312 | 39.84 | 53.4 |
| 1.8 | -4.73 | 7.51 | -10.18 | 7.26 | 4.79 | 6.48 | 1.447 | 2.135 | 38.95 | 51.9 |
| 1.9 | -4.21 | 7.72 | -8.69 | 6.69 | 5.10 | 6.25 | 1.505 | 1.998 | 38.47 | 50.5 |
| 2.0 | -3.69 | 7.74 | -7.58 | 6.13 | 5.63 | 6.18 | 1.568 | 1.907 | 38.66 | 49.0 |
| 2.1 | -3.14 | 7.50 | -6.84 | 5.68 | 6.16 | 6.15 | 1.617 | 1.855 | 39.48 | 47.6 |
| 2.2 | -2.61 | 7.08 | -6.38 | 5.40 | 6.55 | 5.98 | 1.639 | 1.823 | 40.66 | 46.3 |
| 2.3 | -2.23 | 6.61 | -5.98 | 5.24 | 6.76 | 5.62 | 1.638 | 1.794 | 41.82 | 45.3 |
| 2.4 | -1.97 | 6.18 | -5.52 | 5.09 | 6.83 | 5.19 | 1.625 | 1.755 | 42.68 | 44.4 |
| 2.5 | -1.77 | 5.86 | -4.98 | 4.91 | 6.83 | 4.82 | 1.617 | 1.707 | 43.26 | 43.4 |
| 2.6 | -1.60 | 5.59 | -4.46 | 4.73 | 6.87 | 4.55 | 1.617 | 1.664 | 43.85 | 42.3 |
| 2.7 | -1.46 | 5.32 | -3.98 | 4.54 | 6.89 | 4.35 | 1.616 | 1.628 | 44.56 | 41.2 |
| 2.8 | -1.32 | 5.11 | -3.57 | 4.34 | 6.88 | 4.20 | 1.615 | 1.592 | 45.19 | 40.0 |
| 2.9 | -1.17 | 5.00 | -3.21 | 4.13 | 6.94 | 4.10 | 1.623 | 1.558 | 45.78 | 38.8 |
| 3.0 | -0.98 | 4.89 | -2.92 | 3.96 | 7.19 | 4.03 | 1.643 | 1.540 | 46.82 | 37.9 |
| 3.1 | -0.80 | 4.54 | -2.69 | 3.86 | 7.57 | 3.94 | 1.656 | 1.547 | 48.61 | 37.2 |
| 3.2 | -0.66 | 3.91 | -2.49 | 3.81 | 7.83 | 3.84 | 1.646 | 1.567 | 50.83 | 36.6 |
| 3.3 | -0.58 | 3.17 | -2.29 | 3.76 | 7.82 | 3.74 | 1.614 | 1.582 | 52.92 | 36.0 |
| 3.4 | -0.52 | 2.51 | -2.11 | 3.71 | 7.52 | 3.68 | 1.570 | 1.583 | 54.54 | 35.3 |
| 3.5 | -0.50 | 2.07 | -1.97 | 3.68 | 7.08 | 3.64 | 1.528 | 1.571 | 55.74 | 34.7 |
| 3.6 | -0.53 | 1.79 | -1.90 | 3.63 | 6.66 | 3.59 | 1.487 | 1.557 | 56.81 | 34.3 |
| 3.7 | -0.60 | 1.59 | -1.87 | 3.54 | 6.25 | 3.50 | 1.440 | 1.538 | 57.69 | 34.0 |
| 3.8 | -0.66 | 1.50 | -1.82 | 3.38 | 5.81 | 3.36 | 1.390 | 1.504 | 57.94 | 33.6 |
| 3.9 | -0.68 | 1.58 | -1.74 | 3.19 | 5.41 | 3.21 | 1.354 | 1.454 | 57.47 | 32.8 |
| 4.0 | -0.65 | 1.77 | -1.65 | 3.00 | 5.19 | 3.09 | 1.339 | 1.403 | 56.87 | 32.0 |
| 4.1 | -0.58 | 1.94 | -1.58 | 2.83 | 5.13 | 2.98 | 1.336 | 1.365 | 56.71 | 31.3 |
| 4.2 | -0.51 | 2.03 | -1.54 | 2.70 | 5.16 | 2.85 | 1.335 | 1.337 | 56.93 | 30.9 |
| 4.3 | -0.45 | 2.05 | -1.47 | 2.59 | 5.23 | 2.70 | 1.332 | 1.316 | 57.36 | 30.5 |
| 4.4 | -0.41 | 2.00 | -1.37 | 2.49 | 5.31 | 2.56 | 1.328 | 1.301 | 58.02 | 30.1 |
| 4.5 | -0.38 | 1.89 | -1.27 | 2.39 | 5.36 | 2.45 | 1.319 | 1.289 | 58.80 | 29.8 |
| 4.6 | -0.34 | 1.78 | -1.19 | 2.26 | 5.37 | 2.35 | 1.305 | 1.274 | 59.42 | 29.3 |
| 4.7 | -0.29 | 1.69 | -1.10 | 2.15 | 5.39 | 2.24 | 1.296 | 1.257 | 59.89 | 28.8 |
| 4.8 | -0.22 | 1.59 | -1.01 | 2.04 | 5.44 | 2.15 | 1.290 | 1.243 | 60.49 | 28.2 |
| 4.9 | -0.17 | 1.47 | -0.92 | 1.96 | 5.51 | 2.08 | 1.287 | 1.236 | 61.40 | 27.6 |
| 5.0 | -0.12 | 1.30 | -0.86 | 1.87 | 5.62 | 2.02 | 1.281 | 1.238 | 62.75 | 27.3 |
| 5.1 | -0.06 | 1.02 | -0.83 | 1.78 | 5.75 | 1.95 | 1.265 | 1.248 | 64.50 | 27.2 |
| 5.2 | 0.00 | 0.62 | -0.79 | 1.69 | 5.76 | 1.85 | 1.234 | 1.257 | 66.24 | 27.1 |
| 5.3 | 0.07 | 0.23 | -0.74 | 1.60 | 5.62 | 1.76 | 1.193 | 1.254 | 67.36 | 26.8 |
| 5.4 | 0.14 | -0.06 | -0.69 | 1.54 | 5.38 | 1.66 | 1.154 | 1.239 | 67.79 | 26.4 |
| 5.5 | 0.21 | -0.27 | -0.64 | 1.50 | 5.16 | 1.55 | 1.121 | 1.220 | 68.02 | 25.9 |
| 5.6 | 0.25 | -0.49 | -0.57 | 1.46 | 4.98 | 1.43 | 1.088 | 1.206 | 68.44 | 25.6 |
| 5.7 | 0.27 | -0.74 | -0.49 | 1.41 | 4.73 | 1.31 | 1.045 | 1.187 | 68.60 | 25.2 |
| 5.8 | 0.30 | -0.92 | -0.38 | 1.33 | 4.40 | 1.20 | 1.000 | 1.154 | 67.86 | 24.4 |
| 5.9 | 0.35 | -1.00 | -0.25 | 1.24 | 4.07 | 1.12 | 0.966 | 1.110 | 66.37 | 23.1 |
| 6.0 | 0.43 | -1.04 | -0.13 | 1.17 | 3.80 | 1.06 | 0.942 | 1.067 | 64.88 | 21.7 |
| 6.1 | 0.50 | -1.11 | -0.03 | 1.12 | 3.55 | 1.02 | 0.921 | 1.029 | 63.63 | 20.5 |
| 6.2 | 0.56 | -1.17 | 0.07 | 1.07 | 3.25 | 0.98 | 0.894 | 0.989 | 62.13 | 19.5 |
| 6.3 | 0.63 | -1.17 | 0.17 | 1.02 | 2.90 | 0.95 | 0.867 | 0.936 | 59.76 | 18.5 |
| 6.4 | 0.71 | -1.05 | 0.26 | 0.97 | 2.58 | 0.92 | 0.854 | 0.872 | 56.55 | 17.1 |
| 6.5 | 0.79 | -0.88 | 0.34 | 0.94 | 2.34 | 0.90 | 0.861 | 0.810 | 53.37 | 15.6 |
| 6.6 | 0.86 | -0.72 | 0.42 | 0.93 | 2.20 | 0.88 | 0.877 | 0.763 | 51.02 | 14.3 |
| 6.7 | 0.92 | -0.62 | 0.50 | 0.92 | 2.09 | 0.85 | 0.890 | 0.725 | 49.24 | 13.4 |
| 6.8 | 0.97 | -0.54 | 0.58 | 0.91 | 1.96 | 0.83 | 0.899 | 0.686 | 47.29 | 12.5 |
| 6.9 | 1.02 | -0.43 | 0.68 | 0.90 | 1.82 | 0.81 | 0.914 | 0.643 | 44.99 | 11.5 |
| 7.0 | 1.07 | -0.30 | 0.77 | 0.88 | 1.70 | 0.82 | 0.939 | 0.605 | 42.92 | 10.5 |
| 7.1 | 1.11 | -0.15 | 0.84 | 0.87 | 1.63 | 0.85 | 0.966 | 0.578 | 41.56 | 9.6 |
| 7.2 | 1.16 | -0.03 | 0.88 | 0.84 | 1.59 | 0.87 | 0.990 | 0.557 | 40.67 | 8.8 |
| 7.3 | 1.21 | 0.06 | 0.92 | 0.82 | 1.57 | 0.87 | 1.009 | 0.538 | 39.81 | 8.2 |
| 7.4 | 1.28 | 0.13 | 0.96 | 0.80 | 1.56 | 0.86 | 1.029 | 0.520 | 38.98 | 7.7 |
| 7.5 | 1.34 | 0.18 | 1.01 | 0.79 | 1.54 | 0.84 | 1.048 | 0.504 | 38.29 | 7.4 |
| 7.6 | 1.41 | 0.21 | 1.07 | 0.79 | 1.51 | 0.82 | 1.065 | 0.488 | 37.61 | 7.1 |
| 7.7 | 1.47 | 0.25 | 1.14 | 0.79 | 1.46 | 0.82 | 1.082 | 0.471 | 36.78 | 6.9 |
| 7.8 | 1.52 | 0.30 | 1.20 | 0.80 | 1.40 | 0.81 | 1.103 | 0.455 | 35.97 | 6.6 |
| 7.9 | 1.58 | 0.36 | 1.27 | 0.81 | 1.35 | 0.82 | 1.124 | 0.442 | 35.42 | 6.3 |
| 8.0 | 1.63 | 0.41 | 1.33 | 0.82 | 1.31 | 0.83 | 1.144 | 0.433 | 35.10 | 6.1 |
| 8.1 | 1.67 | 0.46 | 1.38 | 0.83 | 1.27 | 0.85 | 1.162 | 0.423 | 34.72 | 5.9 |
| 8.2 | 1.71 | 0.53 | 1.44 | 0.83 | 1.23 | 0.86 | 1.182 | 0.413 | 34.28 | 5.6 |
| 8.3 | 1.76 | 0.59 | 1.49 | 0.83 | 1.20 | 0.88 | 1.201 | 0.404 | 33.95 | 5.4 |
| 8.4 | 1.83 | 0.64 | 1.53 | 0.83 | 1.17 | 0.89 | 1.220 | 0.394 | 33.56 | 5.3 |
| 8.5 | 1.90 | 0.69 | 1.59 | 0.83 | 1.13 | 0.89 | 1.240 | 0.382 | 32.93 | 5.2 |
| 8.6 | 1.99 | 0.76 | 1.65 | 0.85 | 1.07 | 0.89 | 1.266 | 0.370 | 32.21 | 5.0 |
| 8.7 | 2.08 | 0.85 | 1.74 | 0.89 | 1.03 | 0.90 | 1.298 | 0.361 | 31.82 | 4.9 |
| 8.8 | 2.16 | 0.96 | 1.83 | 0.95 | 1.01 | 0.92 | 1.335 | 0.360 | 32.08 | 5.0 |
| 8.9 | 2.23 | 1.07 | 1.94 | 1.03 | 1.02 | 0.98 | 1.371 | 0.368 | 33.15 | 5.2 |
| 9.0 | 2.28 | 1.17 | 2.02 | 1.11 | 1.05 | 1.08 | 1.404 | 0.384 | 35.05 | 5.6 |
| 9.1 | 2.31 | 1.25 | 2.06 | 1.19 | 1.10 | 1.19 | 1.428 | 0.406 | 37.46 | 6.0 |
| 9.2 | 2.34 | 1.31 | 2.07 | 1.26 | 1.16 | 1.28 | 1.445 | 0.427 | 39.80 | 6.4 |
| 9.3 | 2.36 | 1.36 | 2.07 | 1.33 | 1.21 | 1.34 | 1.459 | 0.444 | 41.87 | 6.8 |
| 9.4 | 2.38 | 1.40 | 2.08 | 1.42 | 1.27 | 1.39 | 1.472 | 0.462 | 43.97 | 7.1 |
| 9.5 | 2.38 | 1.42 | 2.09 | 1.50 | 1.33 | 1.43 | 1.482 | 0.479 | 46.11 | 7.4 |
| 9.6 | 2.38 | 1.43 | 2.12 | 1.54 | 1.38 | 1.46 | 1.489 | 0.490 | 47.72 | 7.6 |
| 9.7 | 2.41 | 1.43 | 2.19 | 1.57 | 1.40 | 1.49 | 1.502 | 0.495 | 48.71 | 7.8 |
| 9.8 | 2.49 | 1.46 | 2.30 | 1.63 | 1.41 | 1.58 | 1.528 | 0.505 | 50.13 | 8.2 |
| 9.9 | 2.57 | 1.50 | 2.38 | 1.77 | 1.44 | 1.76 | 1.560 | 0.531 | 53.27 | 8.9 |
| 10.0 | 2.60 | 1.55 | 2.36 | 1.97 | 1.48 | 1.98 | 1.581 | 0.574 | 58.15 | 9.6 |
| 10.1 | 2.52 | 1.59 | 2.25 | 2.18 | 1.57 | 2.15 | 1.583 | 0.621 | 63.59 | 10.3 |
| 10.2 | 2.38 | 1.58 | 2.13 | 2.33 | 1.65 | 2.24 | 1.571 | 0.661 | 68.32 | 10.8 |
| 10.5 | 1.99 | 1.53 | 1.85 | 2.43 | 1.76 | 2.47 | 1.524 | 0.729 | 77.62 | 11.6 |
| 11.0 | 1.91 | 1.60 | 1.52 | 2.45 | 2.05 | 2.29 | 1.498 | 0.755 | 84.16 | 12.0 |
| 11.5 | 1.26 | 0.87 | 1.20 | 2.66 | 2.45 | 2.69 | 1.403 | 0.926 | 107.96 | 15.4 |
| 12.0 | 1.00 | 0.81 | 0.82 | 2.72 | 1.98 | 2.33 | 1.299 | 0.903 | 109.80 | 14.8 |
| 12.5 | 0.57 | 0.65 | 0.67 | 2.53 | 2.03 | 2.45 | 1.234 | 0.947 | 119.93 | 16.1 |
| 13.0 | 0.39 | 0.53 | 0.52 | 2.23 | 2.01 | 2.36 | 1.167 | 0.941 | 124.04 | 16.4 |
| 13.5 | 0.17 | 0.28 | 0.01 | 1.98 | 1.98 | 1.94 | 1.031 | 0.953 | 130.43 | 18.1 |
| 14.0 | 0.02 | -0.07 | 0.11 | 1.76 | 1.53 | 1.58 | 0.907 | 0.895 | 127.07 | 18.3 |
| 14.5 | 0.17 | 0.23 | 0.34 | 1.36 | 1.14 | 1.39 | 0.883 | 0.732 | 107.63 | 13.5 |
| 15.0 | 0.32 | 0.44 | 0.43 | 1.19 | 1.21 | 1.41 | 0.929 | 0.683 | 103.84 | 11.3 |
| 15.5 | 0.55 | 0.53 | 0.54 | 1.19 | 1.26 | 1.45 | 0.987 | 0.660 | 103.68 | 9.9 |
| 16.0 | 0.63 | 0.46 | 0.48 | 1.40 | 1.28 | 1.67 | 1.015 | 0.714 | 115.81 | 11.2 |
| 16.5 | 0.42 | 0.44 | 0.27 | 1.45 | 1.36 | 1.64 | 0.977 | 0.759 | 126.99 | 12.9 |
| 17.0 | 0.30 | 0.21 | 0.09 | 1.36 | 1.35 | 1.42 | 0.892 | 0.772 | 133.03 | 14.6 |
| 17.5 | 0.27 | 0.16 | 0.06 | 1.18 | 1.20 | 1.26 | 0.833 | 0.728 | 129.19 | 14.4 |
| 18.0 | 0.44 | 0.11 | 0.10 | 1.29 | 1.09 | 1.21 | 0.846 | 0.706 | 128.78 | 13.7 |
| 18.5 | 0.13 | 0.13 | 0.04 | 1.30 | 0.96 | 1.11 | 0.784 | 0.717 | 134.53 | 15.2 |
| 19.0 | 0.06 | 0.14 | 0.04 | 1.17 | 0.90 | 1.03 | 0.747 | 0.692 | 133.30 | 15.4 |
| 19.5 | 0.01 | 0.22 | 0.07 | 1.00 | 0.84 | 0.97 | 0.722 | 0.650 | 128.48 | 14.7 |
| 20.0 | 0.05 | 0.18 | 0.07 | 0.91 | 0.88 | 0.93 | 0.710 | 0.638 | 129.41 | 14.8 |

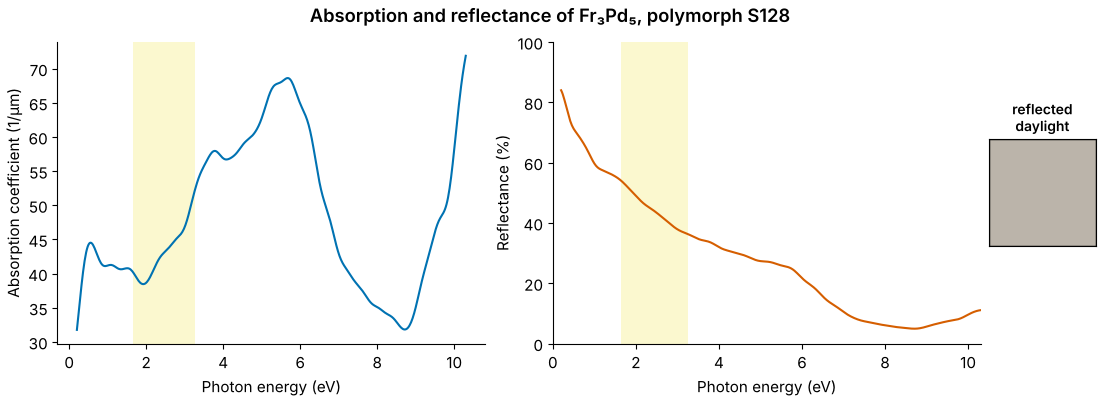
The absorption coefficient of the mean permittivity (left), and the reflectance face on as a mean over polarisations, smoothed by 0.05 eV (middle). Yellow marks the visible range. The square is the colour of reflected daylight.

Reflected daylight has the CIELAB coordinates L* 74, a* 1, b* 6, which is pale yellow.

#### Energy loss and films

A fast electron loses energy in proportion to −Im(1/ε), which peaks at a plasmon, where ε₁ passes through zero. A peak at which ε₁ stays far from zero comes from transitions between bands, and the main plasmon can lie above the range shown. Local fields, which are left out, move such peaks. The curve is highest near the end of its range, and isn't reliable there, since local fields can damp such a rise strongly and the calculated bands are running out.

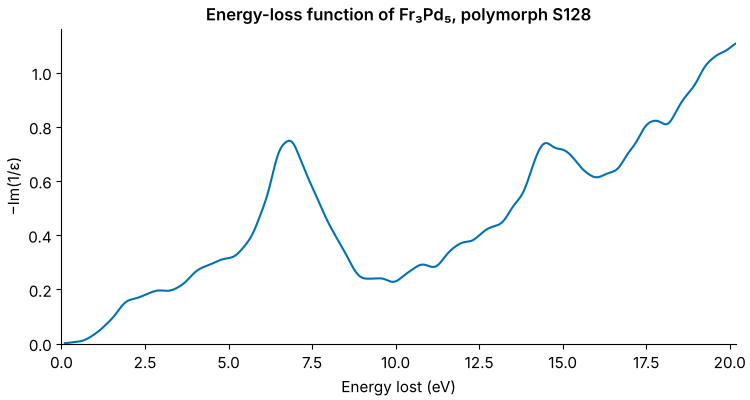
The loss function of the mean permittivity, as fast electrons would see it at small angles, smoothed by 0.1 eV.

| Peak (eV) | −Im(1/ε) | ε₁ there | ε₂ there |
| --- | --- | --- | --- |
| 6.82 | 0.75 | 0.35 | 1.22 |
| 14.50 | 0.74 | 0.24 | 1.29 |

A free-standing film of thickness d passes the share |(1 − r²) e^(iδ) / (1 − r² e^(2iδ))|² of the light, with r = (√ε − 1)/(√ε + 1) and δ = 2π √ε d/λ. The table gives it in %, for the mean permittivity.

| Wavelength (nm) | 5 nm | 20 nm | 50 nm |
| --- | --- | --- | --- |
| 193 | 79.3 | 40.0 | 8.4 |
| 248 | 69.1 | 28.0 | 4.9 |
| 355 | 67.8 | 27.5 | 5.9 |
| 405 | 69.6 | 30.3 | 8.1 |
| 486 | 72.2 | 33.3 | 9.8 |
| 589 | 74.2 | 35.9 | 11.5 |
| 656 | 76.1 | 38.2 | 12.4 |
| 1064 | 73.9 | 32.3 | 8.4 |
| 1550 | 70.8 | 25.7 | 5.5 |
| 2500 | 51.9 | 11.6 | 1.9 |

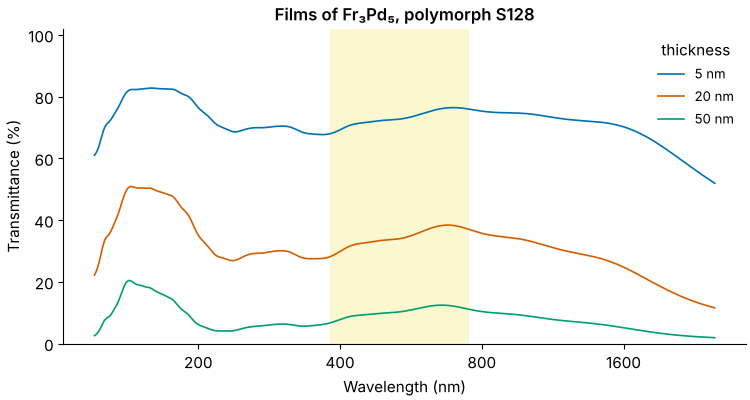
The transmittance of free-standing films of fine grains. Yellow marks the visible range.

#### Error bars

Each value was found again on each mesh alone. Its error bar is their standard deviation. The meshes are close to each other, and all have the same count along a₃, so that covers only part of the sampling's error, and not the smearing, the functional or the assumed damping.

|  | Value | 7×3×3 | 7×4×3 | 8×4×3 | ± |
| --- | --- | --- | --- | --- | --- |
| Plasma edge along x, where ε₁ first rises through zero (eV) | 5.21 | 4.98 | 5.00 | 5.51 | 0.30 |
| Plasma edge along y, where ε₁ first rises through zero (eV) | 0.44 | 0.36 | 0.49 | 0.46 | 0.07 |
| Plasma edge along z, where ε₁ first rises through zero (eV) | 6.13 | 6.14 | 6.13 | 6.11 | 0.01 |
| Plasma energy of the free electrons, as a root mean square (eV) | 3.52 | 3.54 | 3.48 | 3.54 | 0.04 |
| Least principal plasma energy (eV) | 1.40 | 1.33 | 1.36 | 1.50 | 0.09 |
| Greatest principal plasma energy (eV) | 5.24 | 5.37 | 5.27 | 5.08 | 0.15 |
| Reflectance at 450 nm (%) | 40.5 | 39.3 | 39.7 | 42.7 | 1.8 |
| Reflectance at 589 nm (%) | 47.5 | 46.6 | 46.2 | 49.4 | 1.7 |
| Reflectance at 1550 nm (%) | 65.1 | 64.3 | 63.7 | 66.2 | 1.3 |

#### Limits

The filling is smeared by 0.2 eV, which lowers the plasma energy of a band not much wider than that. The error bars don't cover it.

n, k, α, the loss function and the films use the plain mean of ε, which is rough wherever ε₁ has unlike signs along the axes.





Further known sources of error: the limited number of empty bands.

## Fermi surface and conduction of Fr3Pd5 (S128)

The bands are VASP's, in r²SCAN, with a Hubbard U where the polymorph has one.

The values are those of state S8, which stands for the polymorph.

The cell, in Å, is the one relaxed in r²SCAN+rVV10, with 16 atoms. Tensors are in its Cartesian frame.

```
    4.5392     0.0016     0.0009
   -0.0049     9.3485     0.0032
    0.0024    -0.0402    13.1352
```

The density was found in r²SCAN without spin polarisation or U, in VASP, with plane waves to 500 eV on a 7×4×3 mesh. The levels were then calculated on a 16×8×6 mesh, at 388 distinct points, and BoltzTraP2's Fourier series carried them to a 125×55×45 one. All that took 5638 s on 16 CPUs (AMD EPYC). These are the levels of the 8 bands that come nearest to the Fermi level, in eV from VASP's value of it, at the 120 points where one is nearest.

| k | Band 113 | Band 114 | Band 115 | Band 116 | Band 117 | Band 118 | Band 119 | Band 120 |
| --- | --- | --- | --- | --- | --- | --- | --- | --- |
| (0.5, −0.25, 0.167) | −0.275 | −0.274 | −0.001 | 0.000 | 0.238 | 0.239 | 0.485 | 0.486 |
| (0.25, −0.375, 0.167) | −0.729 | −0.677 | −0.560 | −0.526 | −0.193 | 0.002 | 0.362 | 0.529 |
| (−0.25, −0.375, 0.167) | −0.729 | −0.678 | −0.561 | −0.525 | −0.193 | 0.002 | 0.361 | 0.529 |
| (0.188, 0, 0.333) | −0.789 | −0.742 | −0.718 | −0.596 | −0.192 | −0.002 | 0.682 | 0.786 |
| (−0.188, 0, 0.333) | −0.789 | −0.743 | −0.718 | −0.597 | −0.191 | −0.002 | 0.682 | 0.787 |
| (0.125, 0.5, 0.333) | −0.825 | −0.796 | −0.756 | −0.498 | −0.431 | −0.076 | −0.002 | 0.028 |
| (−0.125, 0.5, 0.333) | −0.826 | −0.797 | −0.756 | −0.498 | −0.431 | −0.076 | −0.002 | 0.028 |
| (−0.375, 0.375, 0.333) | −0.708 | −0.361 | −0.248 | 0.003 | 0.047 | 0.167 | 0.271 | 0.435 |
| (0.125, 0.25, 0.333) | −0.823 | −0.804 | −0.754 | −0.477 | −0.183 | 0.004 | 0.042 | 0.280 |
| (−0.125, 0.25, 0.333) | −0.823 | −0.805 | −0.754 | −0.477 | −0.183 | 0.004 | 0.043 | 0.279 |
| (0, 0.375, 0.333) | −0.868 | −0.791 | −0.739 | −0.555 | −0.317 | −0.118 | 0.004 | 0.185 |
| (0.375, 0.375, 0.333) | −0.708 | −0.362 | −0.249 | 0.004 | 0.048 | 0.165 | 0.273 | 0.434 |
| (−0.375, −0.25, 0.333) | −0.704 | −0.358 | −0.269 | 0.004 | 0.047 | 0.166 | 0.268 | 0.652 |
| (0.375, 0, 0) | −0.485 | −0.360 | −0.317 | −0.273 | 0.005 | 0.104 | 0.874 | 0.883 |
| (0.5, 0, 0) | −0.070 | −0.070 | 0.005 | 0.005 | 0.120 | 0.121 | 0.481 | 0.482 |
| (0.375, 0.125, 0) | −0.484 | −0.360 | −0.329 | −0.270 | 0.005 | 0.105 | 0.784 | 0.915 |
| (0.5, 0.125, 0) | −0.066 | −0.065 | 0.005 | 0.006 | 0.118 | 0.119 | 0.482 | 0.483 |
| (−0.375, 0.125, 0) | −0.484 | −0.360 | −0.329 | −0.270 | 0.005 | 0.105 | 0.784 | 0.914 |
| (0.125, 0, 0.333) | −0.822 | −0.800 | −0.756 | −0.470 | −0.005 | 0.048 | 0.400 | 0.716 |
| (−0.125, 0, 0.333) | −0.822 | −0.801 | −0.756 | −0.470 | −0.005 | 0.048 | 0.401 | 0.717 |
| (0.375, −0.25, 0.333) | −0.705 | −0.358 | −0.270 | 0.005 | 0.048 | 0.165 | 0.270 | 0.652 |
| (0.375, 0.25, 0) | −0.483 | −0.368 | −0.349 | −0.265 | 0.006 | 0.107 | 0.638 | 0.951 |
| (−0.375, 0.25, 0) | −0.483 | −0.368 | −0.349 | −0.265 | 0.006 | 0.107 | 0.639 | 0.952 |
| (0.375, 0.375, 0) | −0.482 | −0.397 | −0.350 | −0.260 | 0.006 | 0.109 | 0.520 | 0.945 |
| (−0.375, 0.375, 0) | −0.482 | −0.397 | −0.350 | −0.260 | 0.006 | 0.109 | 0.520 | 0.947 |
| (0.375, 0.5, 0) | −0.482 | −0.410 | −0.350 | −0.259 | 0.006 | 0.110 | 0.476 | 0.934 |
| (0.5, −0.125, 0.167) | −0.284 | −0.283 | −0.007 | −0.006 | 0.235 | 0.236 | 0.518 | 0.519 |
| (0.5, 0.25, 0) | −0.055 | −0.055 | 0.008 | 0.009 | 0.113 | 0.114 | 0.464 | 0.466 |
| (0.188, 0.125, 0.333) | −0.788 | −0.746 | −0.720 | −0.599 | −0.190 | 0.008 | 0.393 | 0.699 |
| (−0.188, 0.125, 0.333) | −0.788 | −0.747 | −0.720 | −0.600 | −0.190 | 0.008 | 0.394 | 0.699 |
| (0.062, 0.375, 0.333) | −0.858 | −0.798 | −0.741 | −0.516 | −0.360 | −0.080 | 0.009 | 0.143 |
| (−0.062, 0.375, 0.333) | −0.858 | −0.798 | −0.742 | −0.516 | −0.360 | −0.080 | 0.009 | 0.144 |
| (0.125, 0.125, 0.167) | −0.886 | −0.807 | −0.762 | −0.630 | −0.011 | 0.216 | 0.572 | 0.764 |
| (−0.125, 0.125, 0.167) | −0.886 | −0.808 | −0.762 | −0.630 | −0.011 | 0.217 | 0.572 | 0.763 |
| (0.188, 0.25, 0.333) | −0.787 | −0.748 | −0.722 | −0.600 | −0.201 | −0.011 | 0.082 | 0.436 |
| (−0.188, 0.25, 0.333) | −0.787 | −0.749 | −0.722 | −0.601 | −0.200 | −0.011 | 0.082 | 0.436 |
| (−0.125, 0.125, 0.333) | −0.822 | −0.805 | −0.754 | −0.473 | −0.012 | 0.059 | 0.164 | 0.575 |
| (−0.375, 0.25, 0.333) | −0.710 | −0.362 | −0.242 | 0.012 | 0.066 | 0.167 | 0.288 | 0.491 |
| (0.375, 0.5, 0.333) | −0.706 | −0.361 | −0.260 | −0.012 | 0.044 | 0.166 | 0.265 | 0.434 |
| (0.375, −0.375, 0.333) | −0.704 | −0.359 | −0.269 | −0.012 | 0.043 | 0.166 | 0.266 | 0.507 |
| (−0.375, −0.125, 0.333) | −0.707 | −0.358 | −0.262 | 0.012 | 0.068 | 0.166 | 0.271 | 0.801 |
| (−0.375, 0, 0.333) | −0.711 | −0.360 | −0.253 | 0.013 | 0.087 | 0.167 | 0.279 | 0.707 |
| (0.125, 0.125, 0.333) | −0.822 | −0.804 | −0.754 | −0.473 | −0.013 | 0.059 | 0.163 | 0.575 |
| (−0.375, 0.125, 0.333) | −0.711 | −0.361 | −0.244 | 0.013 | 0.085 | 0.167 | 0.291 | 0.593 |
| (−0.375, 0.5, 0.333) | −0.705 | −0.360 | −0.259 | −0.013 | 0.042 | 0.167 | 0.263 | 0.434 |
| (−0.375, −0.375, 0.333) | −0.703 | −0.359 | −0.268 | −0.013 | 0.042 | 0.167 | 0.264 | 0.506 |
| (0.5, 0.375, 0) | −0.048 | −0.047 | 0.014 | 0.015 | 0.110 | 0.110 | 0.423 | 0.424 |
| (0.25, 0.375, 0.167) | −0.732 | −0.669 | −0.559 | −0.531 | −0.193 | 0.014 | 0.408 | 0.585 |
| (−0.25, 0.375, 0.167) | −0.731 | −0.670 | −0.560 | −0.530 | −0.192 | 0.014 | 0.408 | 0.584 |
| (0.375, 0.25, 0.333) | −0.711 | −0.362 | −0.243 | 0.014 | 0.067 | 0.166 | 0.290 | 0.491 |
| (0.125, −0.125, 0.333) | −0.823 | −0.795 | −0.758 | −0.467 | −0.025 | 0.014 | 0.148 | 0.545 |
| (0.375, −0.125, 0.333) | −0.708 | −0.358 | −0.264 | 0.014 | 0.068 | 0.165 | 0.273 | 0.800 |
| (0.438, 0.125, 0.5) | −0.707 | −0.602 | −0.143 | −0.014 | 0.338 | 0.341 | 0.428 | 0.564 |
| (−0.438, 0.125, 0.5) | −0.707 | −0.602 | −0.142 | −0.014 | 0.337 | 0.341 | 0.427 | 0.565 |
| (0.312, 0.5, 0) | −0.531 | −0.497 | −0.386 | −0.219 | −0.162 | 0.015 | 0.307 | 0.838 |
| (0.375, 0, 0.333) | −0.711 | −0.360 | −0.254 | 0.015 | 0.087 | 0.166 | 0.281 | 0.705 |
| (0.375, 0.125, 0.333) | −0.712 | −0.362 | −0.245 | 0.015 | 0.086 | 0.166 | 0.293 | 0.592 |
| (−0.125, −0.125, 0.333) | −0.823 | −0.796 | −0.758 | −0.468 | −0.024 | 0.015 | 0.148 | 0.545 |
| (0.188, 0.375, 0.5) | −0.747 | −0.709 | −0.585 | −0.446 | −0.412 | −0.399 | 0.015 | 0.040 |
| (−0.188, 0.375, 0.5) | −0.747 | −0.709 | −0.585 | −0.446 | −0.412 | −0.398 | 0.015 | 0.041 |
| (0.438, 0.25, 0.5) | −0.703 | −0.602 | −0.171 | −0.016 | 0.336 | 0.342 | 0.444 | 0.544 |
| (−0.438, 0.25, 0.5) | −0.703 | −0.602 | −0.171 | −0.016 | 0.336 | 0.342 | 0.443 | 0.545 |
| (0.5, 0.5, 0) | −0.045 | −0.045 | 0.017 | 0.018 | 0.109 | 0.109 | 0.400 | 0.401 |
| (0.5, −0.375, 0.167) | −0.269 | −0.268 | −0.018 | −0.017 | 0.240 | 0.241 | 0.469 | 0.470 |
| (0.125, −0.375, 0.333) | −0.826 | −0.793 | −0.757 | −0.475 | −0.387 | −0.075 | 0.018 | 0.062 |
| (−0.125, −0.375, 0.333) | −0.826 | −0.794 | −0.757 | −0.476 | −0.386 | −0.075 | 0.018 | 0.061 |
| (0.438, 0, 0.5) | −0.709 | −0.603 | −0.127 | −0.018 | 0.338 | 0.341 | 0.421 | 0.568 |
| (0.062, −0.125, 0.333) | −0.857 | −0.793 | −0.743 | −0.360 | −0.044 | 0.020 | 0.140 | 0.415 |
| (−0.062, −0.125, 0.333) | −0.858 | −0.793 | −0.743 | −0.360 | −0.044 | 0.020 | 0.141 | 0.414 |
| (0, −0.125, 0.333) | −0.868 | −0.786 | −0.738 | −0.320 | −0.106 | 0.022 | 0.183 | 0.365 |
| (−0.125, −0.125, 0.167) | −0.879 | −0.810 | −0.762 | −0.627 | −0.023 | 0.218 | 0.452 | 0.704 |
| (−0.438, 0.25, 0.167) | −0.415 | −0.374 | −0.139 | −0.024 | 0.096 | 0.275 | 0.430 | 0.885 |
| (0.125, −0.125, 0.167) | −0.879 | −0.809 | −0.762 | −0.626 | −0.024 | 0.217 | 0.452 | 0.705 |
| (0.125, −0.25, 0.333) | −0.825 | −0.792 | −0.758 | −0.467 | −0.195 | −0.046 | 0.024 | 0.252 |
| (−0.125, −0.25, 0.333) | −0.825 | −0.793 | −0.758 | −0.467 | −0.195 | −0.046 | 0.024 | 0.251 |
| (0, 0.25, 0.333) | −0.868 | −0.792 | −0.738 | −0.395 | −0.318 | 0.025 | 0.133 | 0.184 |
| (0.438, 0.25, 0.167) | −0.416 | −0.373 | −0.139 | −0.026 | 0.097 | 0.275 | 0.429 | 0.888 |
| (−0.438, 0.375, 0.167) | −0.409 | −0.369 | −0.137 | −0.026 | 0.100 | 0.275 | 0.395 | 0.833 |
| (0.438, 0.25, 0.333) | −0.615 | −0.424 | −0.288 | 0.026 | 0.253 | 0.331 | 0.397 | 0.660 |
| (0.438, 0.375, 0.333) | −0.607 | −0.422 | −0.311 | 0.026 | 0.256 | 0.323 | 0.380 | 0.677 |
| (0.188, 0.5, 0.5) | −0.747 | −0.710 | −0.585 | −0.455 | −0.416 | −0.401 | −0.061 | −0.026 |
| (0.438, 0.375, 0.167) | −0.410 | −0.368 | −0.137 | −0.027 | 0.101 | 0.274 | 0.394 | 0.834 |
| (0.188, −0.125, 0.167) | −0.854 | −0.780 | −0.753 | −0.669 | 0.027 | 0.241 | 0.446 | 0.829 |
| (−0.438, 0.25, 0.333) | −0.615 | −0.424 | −0.289 | 0.027 | 0.252 | 0.332 | 0.399 | 0.657 |
| (−0.438, 0.375, 0.333) | −0.607 | −0.422 | −0.312 | 0.027 | 0.255 | 0.324 | 0.382 | 0.675 |
| (0.188, 0.125, 0.167) | −0.855 | −0.784 | −0.755 | −0.670 | 0.028 | 0.265 | 0.538 | 0.853 |
| (−0.188, 0.125, 0.167) | −0.855 | −0.784 | −0.755 | −0.670 | 0.028 | 0.266 | 0.538 | 0.853 |
| (−0.188, −0.125, 0.167) | −0.854 | −0.780 | −0.752 | −0.669 | 0.028 | 0.241 | 0.445 | 0.828 |
| (0.062, 0.25, 0.333) | −0.857 | −0.800 | −0.741 | −0.368 | −0.330 | 0.028 | 0.133 | 0.178 |
| (−0.062, 0.25, 0.333) | −0.857 | −0.800 | −0.741 | −0.368 | −0.329 | 0.028 | 0.133 | 0.177 |
| (0.438, 0.375, 0.5) | −0.698 | −0.605 | −0.193 | −0.029 | 0.335 | 0.342 | 0.461 | 0.512 |
| (−0.438, 0.375, 0.5) | −0.698 | −0.605 | −0.193 | −0.029 | 0.335 | 0.342 | 0.459 | 0.514 |
| (0.5, 0, 0.167) | −0.291 | −0.290 | −0.031 | −0.030 | 0.234 | 0.235 | 0.558 | 0.560 |
| (0.125, 0.375, 0.333) | −0.824 | −0.801 | −0.754 | −0.487 | −0.376 | −0.040 | 0.030 | 0.076 |
| (−0.125, 0.375, 0.333) | −0.825 | −0.801 | −0.754 | −0.488 | −0.375 | −0.040 | 0.030 | 0.075 |
| (0.062, −0.375, 0.333) | −0.859 | −0.791 | −0.743 | −0.512 | −0.361 | −0.108 | −0.030 | 0.142 |
| (−0.062, −0.375, 0.333) | −0.859 | −0.791 | −0.743 | −0.512 | −0.361 | −0.108 | −0.030 | 0.142 |
| (0.188, 0, 0.167) | −0.853 | −0.782 | −0.753 | −0.670 | 0.031 | 0.495 | 0.543 | 0.743 |
| (−0.188, 0, 0.167) | −0.853 | −0.782 | −0.753 | −0.670 | 0.031 | 0.495 | 0.542 | 0.744 |
| (0.375, 0, 0.167) | −0.546 | −0.400 | −0.218 | −0.106 | −0.033 | 0.139 | 0.552 | 0.846 |
| (−0.375, 0, 0.167) | −0.545 | −0.399 | −0.219 | −0.107 | −0.033 | 0.140 | 0.550 | 0.846 |
| (−0.438, 0.125, 0.167) | −0.416 | −0.371 | −0.138 | −0.033 | 0.091 | 0.277 | 0.481 | 0.856 |
| (0.188, −0.125, 0.333) | −0.790 | −0.738 | −0.718 | −0.593 | −0.197 | −0.033 | 0.355 | 0.703 |
| (−0.188, −0.125, 0.333) | −0.790 | −0.739 | −0.718 | −0.593 | −0.196 | −0.033 | 0.355 | 0.702 |
| (0.125, 0.25, 0.5) | −0.826 | −0.770 | −0.556 | −0.344 | −0.264 | −0.242 | 0.033 | 0.054 |
| (−0.125, 0.25, 0.5) | −0.826 | −0.770 | −0.556 | −0.344 | −0.265 | −0.242 | 0.033 | 0.054 |
| (0.438, 0.125, 0.167) | −0.417 | −0.370 | −0.137 | −0.034 | 0.092 | 0.276 | 0.479 | 0.858 |
| (0.375, 0.125, 0.167) | −0.548 | −0.392 | −0.216 | −0.104 | −0.035 | 0.139 | 0.546 | 0.728 |
| (−0.375, 0.125, 0.167) | −0.547 | −0.391 | −0.217 | −0.105 | −0.036 | 0.140 | 0.544 | 0.729 |
| (0.438, 0.125, 0.333) | −0.621 | −0.420 | −0.275 | 0.036 | 0.252 | 0.336 | 0.401 | 0.670 |
| (0.438, 0.5, 0.5) | −0.696 | −0.606 | −0.201 | −0.036 | 0.335 | 0.342 | 0.473 | 0.493 |
| (−0.438, 0.125, 0.333) | −0.621 | −0.420 | −0.276 | 0.037 | 0.250 | 0.336 | 0.403 | 0.668 |
| (0.25, 0.5, 0.333) | −0.755 | −0.724 | −0.538 | −0.475 | −0.372 | −0.110 | 0.037 | 0.351 |
| (0.438, 0.5, 0.333) | −0.603 | −0.415 | −0.329 | 0.037 | 0.258 | 0.317 | 0.367 | 0.709 |
| (0.188, 0.5, 0.167) | −0.866 | −0.782 | −0.756 | −0.666 | −0.355 | 0.038 | 0.350 | 0.408 |
| (−0.188, 0.5, 0.167) | −0.866 | −0.782 | −0.756 | −0.667 | −0.354 | 0.038 | 0.350 | 0.408 |
| (0.188, −0.375, 0.167) | −0.863 | −0.780 | −0.755 | −0.667 | −0.290 | 0.038 | 0.344 | 0.459 |
| (0.062, 0.5, 0.333) | −0.858 | −0.795 | −0.742 | −0.564 | −0.362 | −0.152 | −0.038 | 0.143 |
| (−0.438, 0.5, 0.333) | −0.603 | −0.414 | −0.330 | 0.038 | 0.257 | 0.318 | 0.368 | 0.707 |
| (−0.25, 0.5, 0.333) | −0.755 | −0.725 | −0.537 | −0.477 | −0.371 | −0.110 | 0.038 | 0.350 |

For the density VASP printed:

```
       N       E                     dE             d eps       ncg     rms          rms(c)
DAV:   1    -0.589954048158E+03   -0.58995E+03   -0.56777E+00 18010   0.212E+01    0.561E+00
DAV:   2    -0.591014901853E+03   -0.10609E+01   -0.99511E+00 20120   0.349E+01    0.112E+01
DAV:   3    -0.589299444540E+03    0.17155E+01   -0.65225E+00 19464   0.205E+01    0.234E+00
DAV:   4    -0.589392945409E+03   -0.93501E-01   -0.75862E-01 18552   0.513E+00    0.189E+00
DAV:   5    -0.589390024879E+03    0.29205E-02   -0.93973E-02 19496   0.262E+00    0.139E+00
DAV:   6    -0.589386400489E+03    0.36244E-02   -0.26045E-02 20296   0.162E+00    0.820E-01
DAV:   7    -0.589384789420E+03    0.16111E-02   -0.23284E-02 19152   0.194E+00    0.502E-01
DAV:   8    -0.589382897800E+03    0.18916E-02   -0.10459E-02 20216   0.130E+00    0.333E-01
DAV:   9    -0.589383021196E+03   -0.12340E-03   -0.53455E-03 19976   0.574E-01    0.220E-01
DAV:  10    -0.589383000069E+03    0.21127E-04   -0.81872E-04 17552   0.226E-01    0.122E-01
DAV:  11    -0.589383003819E+03   -0.37502E-05   -0.91813E-05  7400   0.149E-01    0.586E-02
DAV:  12    -0.589382976086E+03    0.27733E-04   -0.80802E-05  7232   0.114E-01    0.238E-02
DAV:  13    -0.589382977185E+03   -0.10986E-05   -0.57973E-05  7136   0.665E-02    0.126E-02
DAV:  14    -0.589382982011E+03   -0.48263E-05   -0.42579E-05  7072   0.543E-02    0.103E-02
DAV:  15    -0.589382984837E+03   -0.28257E-05   -0.26142E-05  7008   0.367E-02
   1 F= -.58938298E+03 E0= -.58935934E+03  d E =-.472838E-01
```

### The Fermi surface

Counting the electrons on the fine mesh at 300 K puts the Fermi level +3 meV from VASP's. The sheets are:

| Band | Share of the zone filled | States per eV and cell | Speed (10⁶ m/s) | Width (eV) |
| --- | --- | --- | --- | --- |
| 115 | 0.991 | 0.442 | 0.25 | 0.80 |
| 116 | 0.919 | 2.18 | 0.35 | 0.76 |
| 117 | 0.697 | 2.62 | 0.38 | 1.03 |
| 118 | 0.290 | 2.41 | 0.54 | 1.08 |
| 119 | 0.070 | 0.974 | 0.48 | 1.07 |
| 120 | 0.033 | 0.569 | 0.51 | 1.11 |

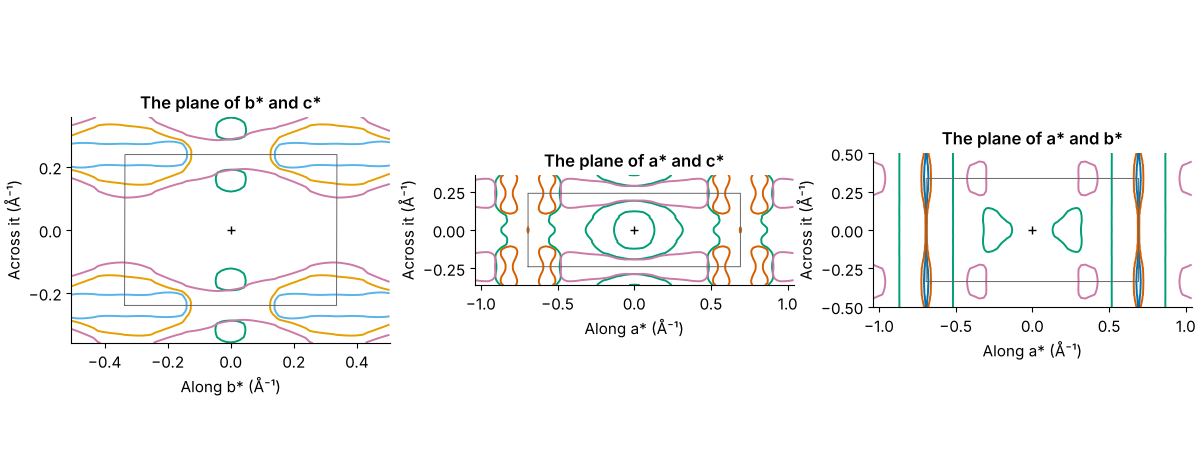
The Fermi surface of Fr3Pd5 (S128), cut by three planes through Γ, which the cross marks. The grey outline is one cell of the reciprocal lattice, whose a*, b* and c* lie along the Cartesian directions (1.00, 0.00, 0.00), (0.00, 1.00, 0.00) and (0.00, 0.00, 1.00). Colours tell the bands apart.

### Conduction

With one time τ between collisions, σ/τ = e² ∑ vv (−∂f/∂E) over a unit volume. At 300 K, in 10¹⁹ S/(m s), it is:

```
   17.538     0.004    -0.013
    0.004     4.544    -0.124
   -0.013    -0.124    28.506
```

Each principal value gives a plasma energy ħ√(σ/τε₀). With one free path λ instead, σ/λ is the same sum with each term over its speed. In 10¹⁴ S/m² it is:

```
    4.234     0.001    -0.004
    0.001     1.003    -0.019
   -0.004    -0.019     5.238
```

6 bands cross the Fermi level, with 0.58 states per eV and atom and a root mean square speed of 0.44×10⁶ m/s. The unscreened plasma energies along the principal axes are 1.5, 2.9 and 3.7 eV. The product of the resistivity and the free path is 29×10⁻¹⁶ Ω m², the inverse of the mean σ/λ, which is for grains side by side.

| T (K) | Fermi level (meV) | States per eV and atom | σ/τ (S/(m s)) | σ/τ on the coarser mesh | S (μV/K) | S on the coarser mesh |
| --- | --- | --- | --- | --- | --- | --- |
| 300 | +3 | 0.578 | 1.69×10²⁰ | 1.11×10²⁰ | +5.1 | +0.5 |
| 600 | +7 | 0.565 | 1.70×10²⁰ | 1.15×10²⁰ | +5.8 | −4.7 |
| 900 | +10 | 0.558 | 1.72×10²⁰ | 1.17×10²⁰ | +4.3 | −8.6 |

### Limits

Two bands touch within 0.1 eV of the Fermi level. The Fourier series rounds that crossing, which tends to make the density of states too high and the speeds too low. Spin–orbit coupling, which is strong on Fr, may split bands and reshape the sheets. A mesh twice as coarse, on the same density, changes the mean σ/τ by 34%, and a Fourier series smooths the places where bands cross. Spin–orbit coupling is left out. The time between collisions wasn't calculated, since that needs the coupling to phonons, so no resistivity is predicted. One time for all carriers often gives a metal's Seebeck coefficient the wrong sign.

